# Simulated properties of Na2Cu4TeCl8, polymorph S39

The nominal charges in Na2Cu4TeCl8 are Na +1, Cu +2, Te -2 and Cl -1. A structure search gave the polymorphs and their orderings their names. “The learned potential” is the interatomic potential of that search. These logs supplement a report on the compound, whose other calculations supply the inputs that aren't derived here.

S39, an ordered state, as relaxed in r²SCAN+rVV10 with no U, in fractional coordinates:
P1; a 6.799, b 7.190, c 13.745, α 87.9, β 88.4, γ 89.1
Na 0.826 0.531 0.967
Na 0.149 0.953 0.466
Na 0.310 0.016 0.982
Na 0.642 0.490 0.483
Cu 0.556 0.996 0.304
Cu 0.720 0.008 0.790
Cu 0.353 0.401 0.828
Cu 0.277 0.466 0.303
Cu 0.275 0.744 0.792
Cu 0.896 0.763 0.217
Cu 0.153 0.226 0.708
Cu 0.011 0.292 0.216
Te 0.661 0.021 0.615
Te 0.329 0.432 0.128
Cl 0.406 0.229 0.399
Cl 0.596 0.250 0.893
Cl 0.414 0.729 0.368
Cl 0.551 0.773 0.878
Cl 0.979 0.219 0.064
Cl 0.449 0.337 0.649
Cl 0.871 0.738 0.572
Cl 0.643 0.640 0.133
Cl 0.900 0.018 0.309
Cl 0.054 0.511 0.805
Cl 0.931 0.507 0.332
Cl 0.059 0.009 0.824
Cl 0.352 0.816 0.631
Cl 0.106 0.740 0.085
Cl 0.492 0.106 0.151
Cl 0.967 0.239 0.572
Na has 6 or 7 Te/Cl at 2.68–3.67 Å (uncounted ones from 3.66); Cu has 3 or 4 Te/Cl at 2.17–2.65 Å; Te–Cl contacts of 2.54–2.72 Å.
By those neighbours, the Na polyhedra share corners with one another and form sheets; the Cu polyhedra share corners and edges with one another and form sheets. All the bonds between cations and anions together form a three-dimensional network.

A calculation below may use another cell or other axes, or relax the structure again.

## Thermal expansion and heat capacity of polymorph S39

The phonons here are calculated in the learned interatomic potential that was used for the structure search.

A harmonic crystal doesn't expand. A real one does because its frequencies change with strain, so that straining it can lower the phonons' free energy at the cost of some elastic energy. Two routes are taken. The first expands to first order about the static structure, which gives every direction. The second finds the least of the free energy over several volumes, which also gives the bulk modulus against temperature, but it keeps the static shape of the cell at each volume. Neither includes the change of frequency that the phonons' own amplitudes bring.

### Polymorph S39

The structure (P1, 30 atoms) was taken from DFT and relaxed again in the learned potential, since phonons need a structure at rest in the forces that are used. Its volume went from 22.372 to 22.846 Å³ per atom, a change of 2.1%, and the furthest that an atom moved within the cell was 0.640 Å. The conventional cell is then a = 6.842, b = 7.301 and c = 13.732 Å, with α = 88.1°, β = 89.2° and γ = 88.6°.

The force constants come from moving each of the 30 atoms of the primitive cell by ±0.02 Å along three axes, in a supercell of 240 atoms whose shortest repeat is 19.3 Å. On a mesh of 10×10×6 wave vectors, which avoids Γ, the frequencies reach 10.50 THz and average 4.21 THz. The lowest is 0.10 THz, so none is imaginary.

The mesh's modes are spread as follows, per atom of the crystal. Each mode is divided among the elements by their shares of its kinetic energy.

| Frequency (THz) | All | Na | Cl | Cu | Te |
| --- | --- | --- | --- | --- | --- |
| 0.00 to 0.35 | 0.0050 | 0.0003 | 0.0019 | 0.0018 | 0.0009 |
| 0.35 to 0.70 | 0.0354 | 0.0016 | 0.0123 | 0.0165 | 0.0051 |
| 0.70 to 1.05 | 0.1443 | 0.0054 | 0.0398 | 0.0850 | 0.0141 |
| 1.05 to 1.40 | 0.2257 | 0.0096 | 0.0620 | 0.1353 | 0.0188 |
| 1.40 to 1.75 | 0.1802 | 0.0111 | 0.0576 | 0.0942 | 0.0174 |
| 1.75 to 2.10 | 0.1788 | 0.0207 | 0.0660 | 0.0749 | 0.0172 |
| 2.10 to 2.45 | 0.1756 | 0.0221 | 0.0678 | 0.0682 | 0.0175 |
| 2.45 to 2.80 | 0.1396 | 0.0160 | 0.0659 | 0.0477 | 0.0099 |
| 2.80 to 3.15 | 0.1263 | 0.0195 | 0.0661 | 0.0347 | 0.0060 |
| 3.15 to 3.50 | 0.1156 | 0.0236 | 0.0686 | 0.0185 | 0.0048 |
| 3.50 to 3.85 | 0.0818 | 0.0199 | 0.0487 | 0.0102 | 0.0029 |
| 3.85 to 4.20 | 0.1124 | 0.0261 | 0.0692 | 0.0131 | 0.0040 |
| 4.20 to 4.55 | 0.1099 | 0.0361 | 0.0531 | 0.0146 | 0.0061 |
| 4.55 to 4.90 | 0.1698 | 0.0541 | 0.0811 | 0.0240 | 0.0105 |
| 4.90 to 5.25 | 0.1436 | 0.0391 | 0.0646 | 0.0232 | 0.0166 |
| 5.25 to 5.60 | 0.1244 | 0.0272 | 0.0734 | 0.0117 | 0.0121 |
| 5.60 to 5.95 | 0.1287 | 0.0269 | 0.0809 | 0.0131 | 0.0078 |
| 5.95 to 6.30 | 0.1526 | 0.0220 | 0.1046 | 0.0212 | 0.0048 |
| 6.30 to 6.65 | 0.1232 | 0.0085 | 0.0935 | 0.0175 | 0.0037 |
| 6.65 to 7.00 | 0.0869 | 0.0035 | 0.0678 | 0.0135 | 0.0021 |
| 7.00 to 7.35 | 0.1007 | 0.0020 | 0.0819 | 0.0148 | 0.0020 |
| 7.35 to 7.70 | 0.0699 | 0.0012 | 0.0555 | 0.0103 | 0.0028 |
| 7.70 to 8.05 | 0.0819 | 0.0012 | 0.0677 | 0.0097 | 0.0033 |
| 8.05 to 8.40 | 0.0817 | 0.0010 | 0.0710 | 0.0071 | 0.0025 |
| 8.40 to 8.75 | 0.0716 | 0.0011 | 0.0598 | 0.0039 | 0.0067 |
| 8.75 to 9.10 | 0.0013 | 0.0000 | 0.0011 | 0.0000 | 0.0002 |
| 10.15 to 10.50 | 0.0333 | 0.0000 | 0.0182 | 0.0151 | 0.0000 |

#### Heat capacity and entropy

With x = hν/kT, a mode adds k·x²eˣ/(eˣ − 1)² to the heat capacity, k[x/(eˣ − 1) − ln(1 − e⁻ˣ)] to the entropy, and hν/2 + kT ln(1 − e⁻ˣ) to the free energy. These are averaged over the mesh, and given per atom. The mean square frequency is 23.29 THz², which corresponds to a Debye temperature of (h/k)·√(5⟨ν²⟩/3) = 299 K.

| T (K) | Free energy (meV) | Energy (meV) | Entropy (k) | Cv (k) | Cv (J/(g K)) |
| --- | --- | --- | --- | --- | --- |
| 0 | 26.09 | 26.09 | 0.0000 | 0.0000 | 0.0000 |
| 30 | 25.75 | 26.79 | 0.4004 | 0.6957 | 0.1220 |
| 40 | 25.31 | 27.51 | 0.6390 | 0.9721 | 0.1704 |
| 50 | 24.65 | 28.46 | 0.8835 | 1.2257 | 0.2149 |
| 75 | 22.09 | 31.69 | 1.4852 | 1.7495 | 0.3067 |
| 100 | 18.29 | 35.88 | 2.0417 | 2.1128 | 0.3704 |
| 125 | 13.34 | 40.71 | 2.5409 | 2.3537 | 0.4126 |
| 150 | 7.38 | 45.96 | 2.9852 | 2.5146 | 0.4409 |
| 200 | −7.16 | 57.25 | 3.7375 | 2.7028 | 0.4739 |
| 250 | −24.63 | 69.13 | 4.3523 | 2.8016 | 0.4912 |
| 300 | −44.53 | 81.33 | 4.8686 | 2.8589 | 0.5012 |
| 350 | −66.48 | 93.74 | 5.3122 | 2.8948 | 0.5075 |
| 400 | −90.22 | 106.26 | 5.7004 | 2.9187 | 0.5117 |
| 450 | −115.54 | 118.88 | 6.0452 | 2.9353 | 0.5146 |
| 500 | −142.27 | 131.55 | 6.3551 | 2.9473 | 0.5167 |
| 600 | −199.42 | 157.02 | 6.8940 | 2.9632 | 0.5195 |
| 700 | −260.85 | 182.60 | 7.3515 | 2.9728 | 0.5212 |
| 800 | −325.95 | 208.25 | 7.7489 | 2.9791 | 0.5223 |
| 900 | −394.27 | 233.94 | 8.1001 | 2.9834 | 0.5231 |
| 1000 | −465.45 | 259.66 | 8.4146 | 2.9865 | 0.5236 |

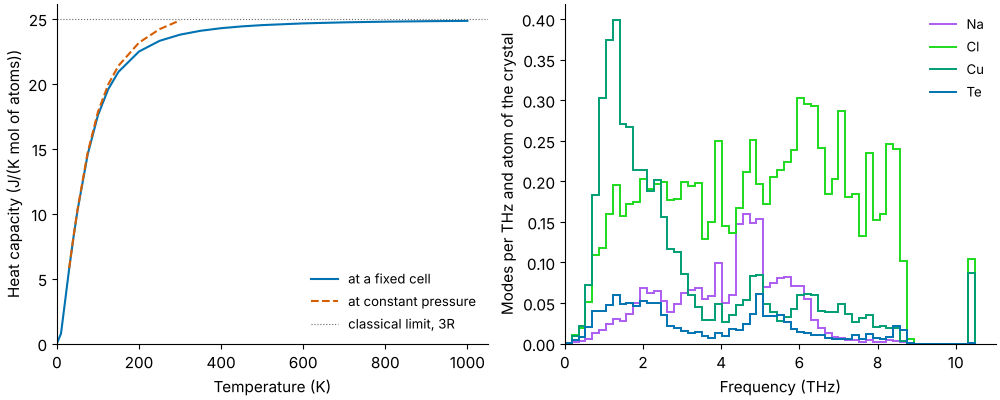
The lattice's heat capacity in S39 (left), and the density of the phonons from which it comes, divided among the elements by their shares of each mode's kinetic energy (right). The curve at constant pressure ends before the strain from warming passes 1.7% in the mean or 3% in one direction.

#### Stiffness

The cell was strained by ±0.6% in each of the six Voigt directions, with shears as engineering strains, and its atoms were relaxed each time. x, y and z are the Cartesian axes in which the conventional cell's unit vectors are a = (1.000, 0.000, 0.000), b = (0.025, 1.000, 0.000), c = (0.014, 0.032, 0.999). Stresses are in GPa, and positive in tension.

| Strain | xx | yy | zz | yz | xz | xy | Energy (meV/atom) | Largest shift (Å) |
| --- | --- | --- | --- | --- | --- | --- | --- | --- |
| +xx | 0.217 | 0.092 | 0.097 | −0.005 | −0.006 | 0.007 | 0.095 | 0.023 |
| −xx | −0.226 | −0.096 | −0.102 | 0.005 | 0.005 | −0.008 | 0.097 | 0.023 |
| +yy | 0.092 | 0.238 | 0.089 | 0.000 | 0.000 | 0.002 | 0.104 | 0.016 |
| −yy | −0.097 | −0.247 | −0.094 | 0.000 | −0.001 | 0.000 | 0.105 | 0.017 |
| +zz | 0.097 | 0.089 | 0.206 | −0.001 | −0.004 | −0.001 | 0.089 | 0.015 |
| −zz | −0.102 | −0.094 | −0.216 | 0.001 | 0.004 | 0.001 | 0.091 | 0.015 |
| +yz | −0.006 | 0.001 | −0.001 | 0.037 | −0.006 | −0.002 | 0.017 | 0.013 |
| −yz | 0.005 | −0.001 | 0.000 | −0.037 | 0.006 | 0.002 | 0.017 | 0.014 |
| +xz | −0.006 | 0.000 | −0.005 | −0.006 | 0.044 | 0.004 | 0.019 | 0.019 |
| −xz | 0.005 | −0.001 | 0.003 | 0.006 | −0.044 | −0.003 | 0.019 | 0.018 |
| +xy | 0.007 | 0.001 | −0.001 | −0.002 | 0.003 | 0.032 | 0.014 | 0.015 |
| −xy | −0.007 | −0.001 | 0.001 | 0.002 | −0.004 | −0.032 | 0.015 | 0.015 |

Each column of the stiffness is the difference between two such stresses over 0.012. So C₁₁ = (0.217 − (−0.226))/0.012 = 36.9 GPa. Making the matrix symmetric and giving it the relaxed structure's symmetry changes no entry by more than 0.1 GPa.

| C (GPa) | xx | yy | zz | yz | xz | xy |
| --- | --- | --- | --- | --- | --- | --- |
| xx | 36.9 | 15.7 | 16.6 | −0.9 | −0.9 | 1.2 |
| yy | 15.7 | 40.5 | 15.3 | 0.1 | 0.0 | 0.2 |
| zz | 16.6 | 15.3 | 35.1 | −0.1 | −0.7 | −0.2 |
| yz | −0.9 | 0.1 | −0.1 | 6.2 | −1.0 | −0.4 |
| xz | −0.9 | 0.0 | −0.7 | −1.0 | 7.3 | 0.6 |
| xy | 1.2 | 0.2 | −0.2 | −0.4 | 0.6 | 5.4 |

Its least eigenvalue is 5.1 GPa, so it resists every strain. Its inverse is the compliance S, and one over the sum of S's upper left nine entries is the static bulk modulus under even pressure, 22.9 GPa.

#### Grüneisen parameters

The force constants were calculated again in each of the twelve strained cells. A mode with eigenvector e and angular frequency ω then has γᵢ = −⟨e|∂D/∂εᵢ|e⟩/(2ω²) = −∂ln ω/∂εᵢ, where D is the dynamical matrix, and its volume parameter is the mean of γ along x, y and z. The optical modes at Γ are these. Modes within 0.005 THz share their mean. No separate long-range electric term is added to the phonons, so the splitting of longitudinal from transverse optical modes is missing at Γ and rough near it.

| Mode | THz | Mostly | γ xx | γ yy | γ zz | γ volume |
| --- | --- | --- | --- | --- | --- | --- |
| 4 | 0.60 | Cu 65% | −5.42 | −1.65 | 6.35 | −0.24 |
| 5 | 0.71 | Cu 47% | 2.20 | 0.65 | 1.52 | 1.46 |
| 6 | 0.78 | Cl 39% | 0.17 | −0.48 | 1.58 | 0.43 |
| 7 | 1.02 | Cu 75% | −0.01 | −1.48 | 0.16 | −0.44 |
| 8 | 1.05 | Cu 70% | 0.17 | 1.07 | 1.03 | 0.76 |
| 9 | 1.09 | Cu 68% | 0.05 | 0.71 | 0.50 | 0.42 |
| 10 | 1.22 | Cu 73% | −0.61 | 0.06 | 0.02 | −0.18 |
| 11 | 1.28 | Cu 41% | −0.16 | 0.80 | −0.11 | 0.18 |
| 12 | 1.31 | Cu 52% | −0.58 | −0.28 | 1.92 | 0.35 |
| 13 | 1.38 | Cu 60% | −1.46 | −0.44 | 1.16 | −0.25 |
| 14 | 1.41 | Cu 66% | −1.11 | −0.13 | 0.57 | −0.22 |
| 15 | 1.50 | Cu 50% | −0.29 | 0.62 | −0.02 | 0.10 |
| 16 | 1.56 | Cu 48% | 0.08 | −0.20 | 0.87 | 0.25 |
| 17 | 1.63 | Cu 53% | 0.11 | 0.25 | 1.04 | 0.46 |
| 18 | 1.70 | Cl 37% | 0.73 | 0.66 | 1.82 | 1.07 |
| 19 | 1.72 | Cu 55% | 0.94 | 0.80 | 1.02 | 0.92 |
| 20 | 1.77 | Cu 57% | 0.66 | 1.18 | 0.70 | 0.85 |
| 21 | 1.94 | Cu 39% | 0.96 | 1.09 | 1.00 | 1.02 |
| 22 | 1.98 | Cu 45% | 0.36 | 0.01 | 0.87 | 0.41 |
| 23 | 2.03 | Cu 47% | −0.39 | 0.16 | 1.23 | 0.33 |
| 24 | 2.17 | Cu 41% | 0.91 | 1.44 | 1.41 | 1.25 |
| 25 | 2.25 | Cl 46% | 0.64 | 1.14 | 1.18 | 0.99 |
| 26 | 2.34 | Cu 49% | 0.79 | 0.68 | 1.19 | 0.89 |
| 27 | 2.35 | Cu 54% | 1.59 | 1.47 | 1.57 | 1.55 |
| 28 | 2.47 | Cu 52% | 0.94 | 0.97 | 1.28 | 1.06 |
| 29 | 2.48 | Cu 46% | 0.94 | 0.97 | 1.28 | 1.06 |
| 30 | 2.56 | Cl 50% | 1.56 | 2.01 | 0.83 | 1.47 |
| 31 | 2.60 | Cl 63% | 1.14 | 1.41 | 1.09 | 1.21 |
| 32 | 2.67 | Cl 60% | 0.51 | 0.86 | 1.69 | 1.02 |
| 33 | 2.78 | Cl 57% | 1.65 | 1.84 | 1.28 | 1.59 |
| 34 | 2.86 | Cl 47% | 0.95 | 1.18 | 0.58 | 0.90 |
| 35 | 2.97 | Cl 47% | 0.39 | 1.77 | 1.04 | 1.07 |
| 36 | 3.03 | Cl 59% | 1.37 | 0.96 | 0.83 | 1.05 |
| 37 | 3.09 | Cl 42% | 1.31 | 2.34 | 1.68 | 1.78 |
| 38 | 3.22 | Cl 44% | 2.09 | 2.13 | 1.97 | 2.06 |
| 39 | 3.27 | Cl 55% | 2.26 | 1.53 | 2.13 | 1.97 |
| 40 | 3.48 | Cl 71% | 3.12 | 1.63 | 2.19 | 2.31 |
| 41 | 3.58 | Cl 51% | 1.26 | 0.70 | 1.21 | 1.06 |
| 42 | 3.77 | Cl 48% | 1.21 | 1.37 | 2.45 | 1.68 |
| 43 | 3.86 | Cl 61% | 1.22 | 1.25 | 1.91 | 1.46 |
| 44 | 3.99 | Cl 69% | 1.44 | 1.61 | 1.96 | 1.67 |
| 45 | 4.03 | Cl 59% | 1.61 | 1.74 | 1.45 | 1.60 |
| 46 | 4.27 | Cl 67% | 2.16 | 1.66 | 2.00 | 1.94 |
| 47 | 4.33 | Cl 60% | 1.20 | 1.39 | 1.46 | 1.35 |
| 48 | 4.37 | Na 44% | 2.33 | 2.40 | 2.25 | 2.33 |
| 49 | 4.42 | Cl 48% | 2.12 | 2.29 | 1.88 | 2.09 |
| 50 | 4.55 | Cl 50% | 2.41 | 2.10 | 1.78 | 2.10 |
| 51 | 4.69 | Cl 46% | 2.55 | 2.36 | 1.99 | 2.30 |
| 52 | 4.78 | Cl 49% | 1.59 | 1.79 | 1.61 | 1.66 |
| 53 | 4.81 | Cl 52% | 1.64 | 1.41 | 1.68 | 1.58 |
| 54 | 4.85 | Cl 51% | 1.63 | 1.39 | 1.82 | 1.61 |
| 55 | 4.92 | Cl 45% | 1.76 | 1.76 | 1.95 | 1.82 |
| 56 | 5.01 | Na 31% | 1.75 | 2.12 | 1.61 | 1.83 |
| 57 | 5.07 | Cl 52% | 1.42 | 1.01 | 1.57 | 1.33 |
| 58 | 5.18 | Cl 56% | 2.24 | 1.98 | 1.51 | 1.91 |
| 59 | 5.22 | Cl 55% | 1.71 | 1.44 | 1.54 | 1.56 |
| 60 | 5.37 | Cl 62% | 1.58 | 0.97 | 1.85 | 1.47 |
| 61 | 5.44 | Cl 56% | 1.36 | 1.14 | 1.67 | 1.39 |
| 62 | 5.53 | Cl 46% | 1.55 | 1.27 | 1.54 | 1.45 |
| 63 | 5.59 | Cl 72% | 1.58 | 0.65 | 1.52 | 1.25 |
| 64 | 5.64 | Cl 58% | 1.44 | 1.43 | 0.88 | 1.25 |
| 65 | 5.78 | Cl 54% | 1.61 | 1.71 | 1.46 | 1.59 |
| 66 | 5.89 | Cl 73% | 1.15 | 1.08 | 1.39 | 1.21 |
| 67 | 5.94 | Cl 71% | 1.52 | 0.18 | 1.28 | 1.00 |
| 68 | 6.02 | Cl 76% | 1.39 | 1.18 | 0.97 | 1.18 |
| 69 | 6.06 | Cl 61% | 1.70 | 0.96 | 1.55 | 1.40 |
| 70 | 6.12 | Cl 72% | 1.75 | 1.24 | 1.48 | 1.49 |
| 71 | 6.18 | Cl 66% | 0.93 | 1.05 | 1.41 | 1.13 |
| 72 | 6.34 | Cl 74% | 0.58 | 1.28 | 0.90 | 0.92 |
| 73 | 6.41 | Cl 73% | 1.05 | 1.15 | 1.18 | 1.13 |
| 74 | 6.47 | Cl 72% | 0.74 | 1.06 | 1.37 | 1.06 |
| 75 | 6.67 | Cl 72% | 1.13 | 0.88 | 1.38 | 1.13 |
| 76 | 6.73 | Cl 68% | 1.25 | 1.02 | 1.37 | 1.21 |
| 77 | 6.90 | Cl 74% | 1.44 | 0.00 | 0.92 | 0.79 |
| 78 | 7.02 | Cl 85% | 0.21 | 0.83 | 0.72 | 0.59 |
| 79 | 7.05 | Cl 82% | 0.83 | 0.70 | 0.91 | 0.82 |
| 80 | 7.16 | Cl 78% | 0.94 | 0.61 | 0.94 | 0.83 |
| 81 | 7.44 | Cl 84% | 0.57 | 0.96 | 0.78 | 0.77 |
| 82 | 7.56 | Cl 80% | 0.11 | 1.41 | 0.40 | 0.64 |
| 83 | 7.63 | Cl 84% | 0.38 | 0.95 | 0.38 | 0.57 |
| 84 | 7.79 | Cl 76% | 0.47 | 1.28 | 0.36 | 0.70 |
| 85 | 8.15 | Cl 88% | 0.72 | 1.63 | 0.77 | 1.04 |
| 86 | 8.26 | Cl 92% | 0.39 | 0.16 | 0.31 | 0.29 |
| 87 | 8.39 | Cl 87% | 0.42 | 0.69 | 0.25 | 0.46 |
| 88 | 8.44 | Cl 93% | 0.56 | 0.38 | 0.35 | 0.43 |
| 89 | 8.54 | Cl 79% | 0.42 | 1.04 | 0.43 | 0.63 |
| 90 | 10.43 | Cl 54% | 0.35 | −0.26 | −0.27 | −0.06 |

Over the whole mesh, with the branches numbered by frequency at each wave vector:

| Branch | Range (THz) | Mean γ | Its standard deviation | Heat capacity at 300 K (k) | Mostly |
| --- | --- | --- | --- | --- | --- |
| 1 | 0.10 to 0.86 | 0.42 | 0.90 | 0.996 | Cu 48% |
| 2 | 0.19 to 0.94 | 0.39 | 0.63 | 0.999 | Cu 54% |
| 3 | 0.31 to 1.00 | 0.28 | 0.47 | 0.999 | Cu 59% |
| 4 | 0.54 to 1.07 | 0.44 | 0.44 | 0.998 | Cu 57% |
| 5 | 0.68 to 1.11 | 0.48 | 0.38 | 0.998 | Cu 59% |
| 6 | 0.78 to 1.16 | 0.41 | 0.44 | 0.998 | Cu 60% |
| 7 | 0.99 to 1.20 | 0.38 | 0.37 | 0.997 | Cu 63% |
| 8 | 1.00 to 1.26 | 0.47 | 0.37 | 0.997 | Cu 61% |
| 9 | 1.05 to 1.30 | 0.51 | 0.35 | 0.997 | Cu 60% |
| 10 | 1.16 to 1.34 | 0.46 | 0.32 | 0.997 | Cu 60% |
| 11 | 1.21 to 1.38 | 0.46 | 0.37 | 0.996 | Cu 59% |
| 12 | 1.30 to 1.45 | 0.53 | 0.43 | 0.996 | Cu 56% |
| 13 | 1.34 to 1.49 | 0.50 | 0.32 | 0.996 | Cu 57% |
| 14 | 1.38 to 1.57 | 0.59 | 0.31 | 0.995 | Cu 55% |
| 15 | 1.45 to 1.65 | 0.60 | 0.24 | 0.995 | Cu 51% |
| 16 | 1.51 to 1.71 | 0.49 | 0.34 | 0.995 | Cu 51% |
| 17 | 1.55 to 1.76 | 0.40 | 0.28 | 0.994 | Cu 51% |
| 18 | 1.67 to 1.82 | 0.50 | 0.30 | 0.994 | Cu 50% |
| 19 | 1.73 to 1.90 | 0.62 | 0.28 | 0.993 | Cu 46% |
| 20 | 1.78 to 1.96 | 0.75 | 0.27 | 0.993 | Cu 43% |
| 21 | 1.87 to 2.01 | 0.86 | 0.26 | 0.992 | Cu 40% |
| 22 | 1.91 to 2.07 | 0.84 | 0.31 | 0.991 | Cu 40% |
| 23 | 1.98 to 2.15 | 0.91 | 0.26 | 0.991 | Cu 39% |
| 24 | 2.03 to 2.19 | 0.97 | 0.20 | 0.990 | Cl 39% |
| 25 | 2.12 to 2.26 | 1.03 | 0.21 | 0.990 | Cl 39% |
| 26 | 2.20 to 2.34 | 1.15 | 0.25 | 0.989 | Cu 41% |
| 27 | 2.26 to 2.38 | 1.12 | 0.20 | 0.989 | Cu 39% |
| 28 | 2.34 to 2.46 | 1.26 | 0.20 | 0.988 | Cl 40% |
| 29 | 2.40 to 2.53 | 1.22 | 0.21 | 0.987 | Cl 42% |
| 30 | 2.48 to 2.60 | 1.09 | 0.15 | 0.986 | Cl 45% |
| 31 | 2.54 to 2.69 | 1.11 | 0.18 | 0.986 | Cl 48% |
| 32 | 2.63 to 2.76 | 1.25 | 0.17 | 0.985 | Cl 53% |
| 33 | 2.76 to 2.86 | 1.30 | 0.14 | 0.983 | Cl 47% |
| 34 | 2.85 to 2.95 | 1.31 | 0.17 | 0.982 | Cl 49% |
| 35 | 2.93 to 3.08 | 1.28 | 0.19 | 0.981 | Cl 52% |
| 36 | 2.99 to 3.13 | 1.45 | 0.28 | 0.980 | Cl 57% |
| 37 | 3.05 to 3.24 | 1.71 | 0.18 | 0.979 | Cl 56% |
| 38 | 3.20 to 3.34 | 1.85 | 0.30 | 0.978 | Cl 58% |
| 39 | 3.28 to 3.43 | 1.75 | 0.23 | 0.976 | Cl 61% |
| 40 | 3.39 to 3.56 | 1.72 | 0.26 | 0.975 | Cl 60% |
| 41 | 3.53 to 3.69 | 1.32 | 0.23 | 0.973 | Cl 58% |
| 42 | 3.70 to 3.84 | 1.47 | 0.18 | 0.970 | Cl 61% |
| 43 | 3.78 to 3.93 | 1.51 | 0.12 | 0.969 | Cl 60% |
| 44 | 3.91 to 4.02 | 1.53 | 0.12 | 0.967 | Cl 60% |
| 45 | 3.98 to 4.13 | 1.61 | 0.14 | 0.966 | Cl 64% |
| 46 | 4.05 to 4.27 | 1.80 | 0.16 | 0.964 | Cl 62% |
| 47 | 4.25 to 4.42 | 1.73 | 0.16 | 0.961 | Cl 53% |
| 48 | 4.36 to 4.52 | 2.00 | 0.13 | 0.959 | Cl 42% |
| 49 | 4.43 to 4.58 | 2.09 | 0.15 | 0.958 | Cl 45% |
| 50 | 4.53 to 4.65 | 2.09 | 0.14 | 0.956 | Cl 45% |
| 51 | 4.61 to 4.74 | 1.96 | 0.19 | 0.955 | Cl 48% |
| 52 | 4.67 to 4.80 | 1.85 | 0.19 | 0.953 | Cl 51% |
| 53 | 4.71 to 4.84 | 1.83 | 0.24 | 0.952 | Cl 53% |
| 54 | 4.79 to 4.91 | 1.80 | 0.21 | 0.951 | Cl 42% |
| 55 | 4.89 to 4.99 | 1.94 | 0.19 | 0.950 | Cl 40% |
| 56 | 4.94 to 5.07 | 1.79 | 0.18 | 0.948 | Cl 39% |
| 57 | 5.01 to 5.14 | 1.70 | 0.18 | 0.947 | Cl 42% |
| 58 | 5.09 to 5.24 | 1.49 | 0.24 | 0.945 | Cl 55% |
| 59 | 5.20 to 5.37 | 1.46 | 0.16 | 0.943 | Cl 60% |
| 60 | 5.27 to 5.43 | 1.62 | 0.19 | 0.941 | Cl 57% |
| 61 | 5.36 to 5.58 | 1.46 | 0.17 | 0.939 | Cl 58% |
| 62 | 5.44 to 5.65 | 1.41 | 0.16 | 0.937 | Cl 61% |
| 63 | 5.57 to 5.77 | 1.38 | 0.14 | 0.934 | Cl 62% |
| 64 | 5.62 to 5.85 | 1.41 | 0.16 | 0.933 | Cl 62% |
| 65 | 5.69 to 5.90 | 1.45 | 0.18 | 0.931 | Cl 62% |
| 66 | 5.87 to 5.99 | 1.38 | 0.16 | 0.929 | Cl 66% |
| 67 | 5.92 to 6.06 | 1.43 | 0.20 | 0.927 | Cl 65% |
| 68 | 6.01 to 6.16 | 1.38 | 0.17 | 0.925 | Cl 70% |
| 69 | 6.06 to 6.21 | 1.32 | 0.14 | 0.923 | Cl 69% |
| 70 | 6.11 to 6.29 | 1.23 | 0.13 | 0.922 | Cl 69% |
| 71 | 6.19 to 6.36 | 1.06 | 0.07 | 0.920 | Cl 73% |
| 72 | 6.31 to 6.44 | 0.99 | 0.09 | 0.918 | Cl 74% |
| 73 | 6.37 to 6.60 | 0.89 | 0.08 | 0.915 | Cl 77% |
| 74 | 6.44 to 6.63 | 0.92 | 0.10 | 0.913 | Cl 77% |
| 75 | 6.59 to 6.78 | 0.94 | 0.12 | 0.910 | Cl 75% |
| 76 | 6.69 to 6.94 | 0.97 | 0.11 | 0.906 | Cl 78% |
| 77 | 6.87 to 7.09 | 0.78 | 0.19 | 0.902 | Cl 82% |
| 78 | 6.96 to 7.16 | 0.63 | 0.09 | 0.900 | Cl 83% |
| 79 | 7.04 to 7.23 | 0.78 | 0.08 | 0.898 | Cl 79% |
| 80 | 7.14 to 7.41 | 0.78 | 0.05 | 0.894 | Cl 80% |
| 81 | 7.35 to 7.50 | 0.69 | 0.09 | 0.890 | Cl 81% |
| 82 | 7.56 to 7.74 | 0.78 | 0.13 | 0.884 | Cl 77% |
| 83 | 7.64 to 7.86 | 0.73 | 0.14 | 0.880 | Cl 83% |
| 84 | 7.72 to 7.97 | 0.67 | 0.11 | 0.878 | Cl 84% |
| 85 | 7.98 to 8.15 | 0.82 | 0.17 | 0.872 | Cl 85% |
| 86 | 8.12 to 8.36 | 0.43 | 0.12 | 0.867 | Cl 85% |
| 87 | 8.27 to 8.46 | 0.45 | 0.11 | 0.864 | Cl 88% |
| 88 | 8.38 to 8.58 | 0.43 | 0.09 | 0.860 | Cl 84% |
| 89 | 8.51 to 8.78 | 0.36 | 0.09 | 0.856 | Cl 83% |
| 90 | 10.44 to 10.50 | −0.06 | 0.00 | 0.796 | Cl 54% |

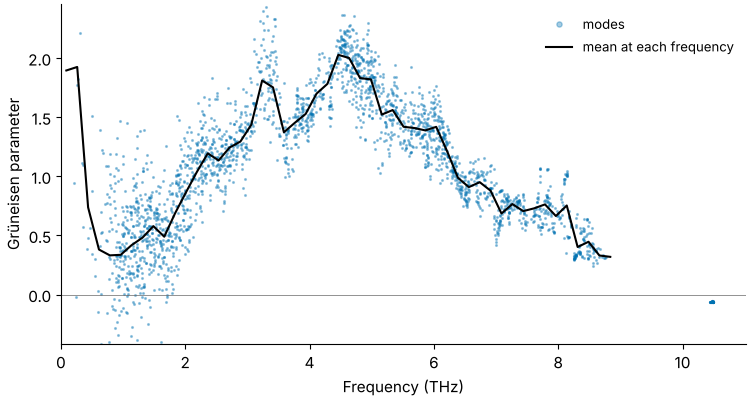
The volume Grüneisen parameters of 2,500 modes of S39 picked at random from the mesh, of which 16 lie outside the plot. A positive one softens as the crystal swells. Modes with a negative one hold 3.5% of the heat capacity at 300 K.

#### Expansion to first order

Warming at a fixed cell builds up a thermal pressure, positive in compression, whose slope with temperature is Σ c·γᵢ/V over the modes, where c is a mode's heat capacity. Letting the cell yield turns that into α = S·Σ c·γ/V. At 300 K, Cv = 2.8589 k per atom and V = 22.846 Å³ per atom, so Cv/V = 1.7277 MPa/K.

| Direction | γ, weighted by heat capacity | Thermal pressure's slope (MPa/K) | α (10⁻⁶/K) |
| --- | --- | --- | --- |
| xx | 0.942 | 1.627 | 20.17 |
| yy | 1.058 | 1.829 | 22.03 |
| zz | 1.250 | 2.160 | 42.22 |
| yz | −0.128 | −0.221 | −34.97 |
| xz | 0.096 | 0.165 | 35.53 |
| xy | −0.386 | −0.666 | −133.87 |

The first three add up to a volume coefficient of 84.4×10⁻⁶/K, and the shears are engineering strains. The tensor's principal values are −45.8, 31.3, 99.0×10⁻⁶/K. Zero-point motion alone swells the static cell by 0.89% in volume. The heat capacity at constant pressure adds T·V·α·C·α, which is 0.1326 k per atom at 300 K.

| T (K) | γ = αBV/Cv | α along a (10⁻⁶/K) | along b | along c | α volume | Volume over the static one (%) | Cp (J/(K mol of atoms)) |
| --- | --- | --- | --- | --- | --- | --- | --- |
| 30 | 0.838 | −0.69 | 0.20 | 13.30 | 15.37 | 0.909 | 5.809 |
| 40 | 0.938 | 1.39 | 2.20 | 17.46 | 24.04 | 0.929 | 8.128 |
| 50 | 1.011 | 3.84 | 4.34 | 21.25 | 32.67 | 0.957 | 10.262 |
| 75 | 1.097 | 9.34 | 9.05 | 28.66 | 50.58 | 1.063 | 14.700 |
| 100 | 1.120 | 13.07 | 12.30 | 33.30 | 62.37 | 1.205 | 17.820 |
| 125 | 1.125 | 15.45 | 14.41 | 36.14 | 69.81 | 1.371 | 19.930 |
| 150 | 1.126 | 16.99 | 15.80 | 37.94 | 74.61 | 1.552 | 21.377 |
| 200 | 1.124 | 18.75 | 17.40 | 39.93 | 80.05 | 1.940 | 23.157 |
| 250 | 1.122 | 19.66 | 18.23 | 40.93 | 82.83 | 2.348 | 24.189 |
| 300 | 1.120 | 20.18 | 18.70 | 41.50 | 84.42 | 2.767 | 24.873 |

Under 30 K the mesh is too coarse for the few modes that count. By 350 K the strain from warming has passed 1.7% in the mean or 3% in one direction, and a theory of first order gives no value.

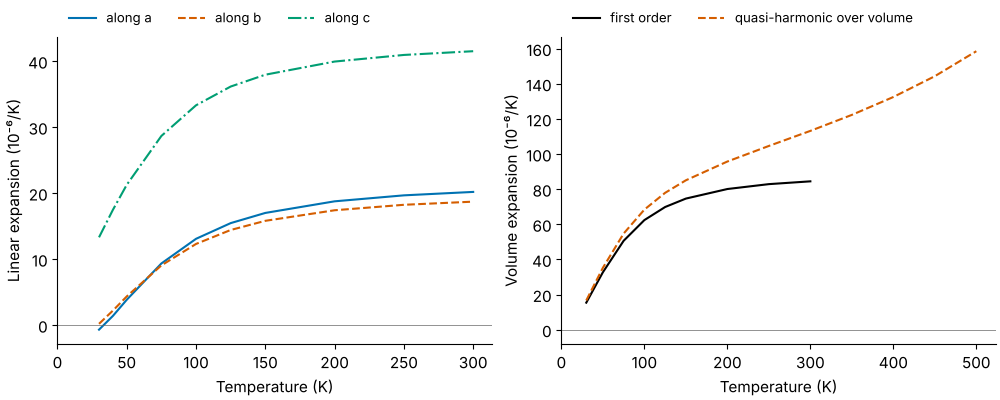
The coefficients of thermal expansion of S39, along the conventional cell's axes to first order (left) and of its volume (right). The first-order curves end before the strain from warming passes 1.7% in the mean or 3% in one direction. The quasi-harmonic curve ends where its least free energy leaves the volumes in the fit, or at 1,000 K.

#### The quasi-harmonic approximation over volume

At each of these volumes the cell's shape and the atoms were relaxed in the static potential, and the phonons were calculated again. Energies are in meV per atom, the static one being measured from the static minimum.

| Change (%) | Volume (Å³/atom) | Static energy | Static pressure (GPa) | Lowest mode (THz) | Mean (THz) | Phonons' free energy at 0 K | 300 K | 600 K | 900 K | In the fit |
| --- | --- | --- | --- | --- | --- | --- | --- | --- | --- | --- |
| −3.5 | 22.047 | 2.16 | 0.893 | 0.10 | 4.369 | 27.10 | −41.71 | −194.00 | −386.20 | yes |
| −2.0 | 22.389 | 0.69 | 0.490 | 0.10 | 4.298 | 26.66 | −42.95 | −196.38 | −389.73 | yes |
| −1.0 | 22.618 | 0.17 | 0.237 | 0.10 | 4.252 | 26.38 | −43.73 | −197.88 | −391.97 | yes |
| 0.0 | 22.846 | 0.00 | 0.000 | 0.10 | 4.206 | 26.09 | −44.53 | −199.42 | −394.27 | yes |
| 1.0 | 23.075 | 0.16 | −0.222 | 0.09 | 4.161 | 25.81 | −45.41 | −201.12 | −396.80 | yes |
| 2.0 | 23.303 | 0.62 | −0.427 | 0.08 | 4.112 | 25.51 | −46.53 | −203.32 | −400.08 | yes |
| 3.5 | 23.646 | 1.84 | −0.707 | 0.07 | 4.049 | 25.12 | −47.80 | −205.77 | −403.75 | yes |
| 5.0 | 23.989 | 3.63 | −0.955 | 0.06 | 3.988 | 24.74 | −49.16 | −208.44 | −407.72 | yes |
| 7.0 | 24.446 | 6.76 | −1.237 | 0.04 | 3.913 | 24.27 | −51.02 | −212.07 | −413.14 | yes |
| 9.5 | 25.017 | 11.69 | −1.508 | 0.05i | 3.831 | 23.77 | −53.37 | −216.70 | −420.06 | no |

Modes that are imaginary or under 0.1 THz are left out of the sums, and take their entropy with them. So the fit uses the longest run of volumes round the static one in which a real lowest mode keeps a third of its frequency, the share that is left out changes by under 0.05%, the cell relaxed, and the results lie on smooth curves.

The static energy is fitted by a third-order Birch–Murnaghan curve, which gives the calculated pressures within 0.02 GPa, and the phonons' free energy by a parabola, which misses it at 300 K by at most 0.141 meV per atom. Their sum F is least at the equilibrium volume. There B = V·∂²F/∂V², α = (∂s/∂V)/B with s the entropy, and Cp = Cv + T·V·B·α².

| T (K) | Volume (Å³/atom) | B (GPa) | α volume (10⁻⁶/K) | The same to first order | Cp (J/(K mol of atoms)) |
| --- | --- | --- | --- | --- | --- |
| 0 | 23.0459 | 22.0 | 0.0 | 0.0 | 0.000 |
| 50 | 23.0621 | 21.7 | 35.2 | 32.7 | 10.340 |
| 75 | 23.0879 | 21.4 | 54.7 | 50.6 | 14.761 |
| 100 | 23.1239 | 21.0 | 68.3 | 62.4 | 17.844 |
| 125 | 23.1664 | 20.6 | 77.9 | 69.8 | 19.915 |
| 150 | 23.2138 | 20.2 | 85.0 | 74.6 | 21.328 |
| 200 | 23.3188 | 19.4 | 95.7 | 80.0 | 23.063 |
| 250 | 23.4363 | 18.5 | 104.6 | 82.8 | 24.084 |
| 300 | 23.5640 | 17.6 | 113.1 | 84.4 | 24.794 |
| 350 | 23.7032 | 16.6 | 122.2 | none | 25.367 |
| 400 | 23.8543 | 15.6 | 132.4 | none | 25.893 |
| 450 | 24.0198 | 14.6 | 144.3 | none | 26.430 |
| 500 | 24.2021 | 13.5 | 158.5 | none | 27.023 |

By 600 K the least free energy has left the volumes in the fit, and no value is given.

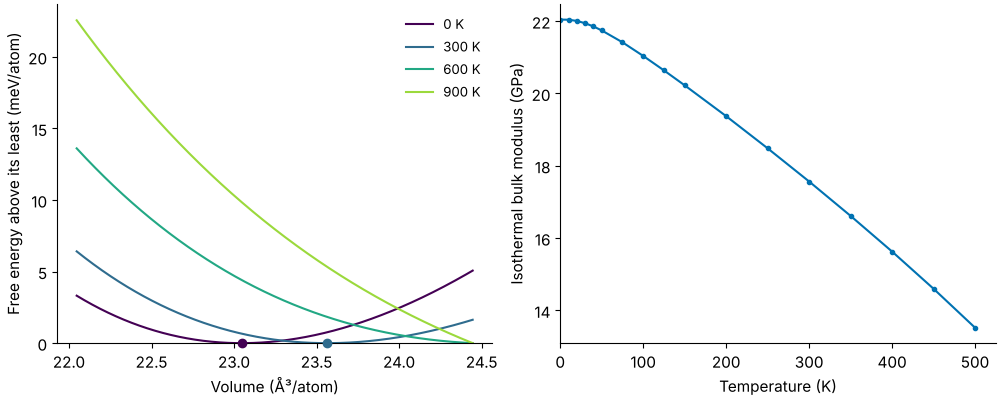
The fitted quasi-harmonic free energy of S39 against volume, each curve measured from its own lowest value, with a dot on each minimum that lies inside the range (left). The bulk modulus is the curvature at the minimum (right).

#### Error bars

The first-order calculation was repeated with a supercell of 120 atoms, a mesh of 8×8×4 and strains of ±1.0%. Its lowest mode is 0.41i THz. At 300 K the two runs give the following.

| Run | α along a (10⁻⁶/K) | along b | along c | α volume | γ = αBV/Cv | Static B (GPa) | Cp (J/(K mol of atoms)) | Entropy (J/(K mol of atoms)) |
| --- | --- | --- | --- | --- | --- | --- | --- | --- |
| Main | 20.18 | 18.70 | 41.50 | 84.42 | 1.12 | 22.93 | 24.87 | 40.48 |
| Repeated | 23.72 | 16.87 | 40.04 | 83.87 | 1.11 | 22.90 | 24.61 | 40.44 |

The fit over volume was repeated without an outer volume.

| Fit | B (GPa) | α volume (10⁻⁶/K) |
| --- | --- | --- |
| All volumes | 17.56 | 113.14 |
| Without the smallest | 17.85 | 111.34 |
| Without the largest | 17.18 | 118.56 |

| Value | Source | Arithmetic | Change |
| --- | --- | --- | --- |
| Volume expansion, first order (10⁻⁶/K) | supercell, mesh and strain | 83.87 − 84.42 | −0.55 |
| Volume expansion, first order (10⁻⁶/K) | the two theories | 113.14 − 84.42 | 28.72 |
| Volume expansion, quasi-harmonic over volume (10⁻⁶/K) | the two theories | 84.42 − 113.14 | −28.72 |
| Volume expansion, quasi-harmonic over volume (10⁻⁶/K) | the fit's range | 118.56 − 113.14 | 5.42 |
| Grüneisen parameter, αBV/Cv | supercell, mesh and strain | 1.11 − 1.12 | −0.01 |
| Grüneisen parameter, αBV/Cv | the two theories | 28.72 × 0.0133, which is BV/Cv in 10⁶ K | 0.38 |
| Cp (J/(K mol of atoms)) | supercell, mesh and strain | 24.61 − 24.87 | −0.26 |
| Cp (J/(K mol of atoms)) | the expansion's bar | 2 × 28.73/176.10 × 1.10, which is Cp − Cv; 176.10 is the sum of the principal expansions without their signs | 0.36 |
| Vibrational entropy (J/(K mol of atoms)) | supercell, mesh and strain | 40.44 − 40.48 | −0.04 |
| Static bulk modulus (GPa) | supercell, mesh and strain | 22.90 − 22.93 | −0.03 |
| Bulk modulus, quasi-harmonic over volume (GPa) | the fit's range | 17.18 − 17.56 | −0.38 |

A value's bar is the root of the sum of the squares of its changes, and at least one in the last place that is printed.

### The polymorph's values

| At 300 K | Value | Error bar | The bar covers |
| --- | --- | --- | --- |
| Volume expansion, first order (10⁻⁶/K) | 84.4 | ±28.7 | supercell, mesh and strain; the two theories |
| Volume expansion, quasi-harmonic over volume (10⁻⁶/K) | 113.1 | ±29.2 | the two theories; the fit's range |
| Grüneisen parameter, αBV/Cv | 1.12 | ±0.38 | supercell, mesh and strain; the two theories |
| Cp (J/(K mol of atoms)) | 24.87 | ±0.44 | supercell, mesh and strain; the expansion's bar |
| Vibrational entropy (J/(K mol of atoms)) | 40.48 | ±0.04 | supercell, mesh and strain |
| Static bulk modulus (GPa) | 22.9 | ±0.1 | supercell, mesh and strain |
| Bulk modulus, quasi-harmonic over volume (GPa) | 17.6 | ±0.4 | the fit's range |
| Cp (J/(g K)) | 0.524 | ±0.009 | supercell, mesh and strain; the expansion's bar |
| Debye temperature of the hot limit, from the mean square frequency (K) | 299 | not calculated | nothing |

The linear expansion of S39 at 300 K, to first order and in 10⁻⁶/K, is:

| Run | Along a | Along b | Along c | Least principal value | Middle | Greatest |
| --- | --- | --- | --- | --- | --- | --- |
| Main | 20.2 | 18.7 | 41.5 | −45.8 | 31.3 | 99.0 |
| Repeated with other settings | 23.7 | 16.9 | 40.0 | −22.9 | 27.9 | 78.9 |

As a test, six supercells were drawn from the harmonic phonons' own distribution of displacements, with zero-point motion. This is the rms force that the harmonic constants miss in them, as a share of the whole, at the first of 100, 300 and 600 K where it passes 40%. A large share need not shift an element's mean frequency much.

| T (K) | All atoms of S39 | Na | Cl | Cu | Te |
| --- | --- | --- | --- | --- | --- |
| 300 | 46% | 57% | 42% | 57% | 28% |

No bar covers anharmonicity beyond the quasi-harmonic level or the functional's error. For these phonons DFT's structure of S39 was relaxed afresh in the learned potential, which changed it by 2.1% in volume and up to 0.64 Å in an atom's place. The phonons are those of the result, which can differ from the search's structure too. In S39 46% of the rms force at 300 K isn't harmonic, so its values at that temperature and above are rough. No separate long-range electric term is added to the phonons, so the splitting of longitudinal from transverse optical modes is missing at Γ and rough near it. Values above room temperature assume that the phase survives.

## Thermal conductivity of the lattice of polymorph S39

The phonons here are calculated in the learned interatomic potential that was used for the structure search.

Phonons carry heat in two ways. Each mode travels as a particle until it is scattered, which gives κ = Σ c·v·v·τ/V from its heat capacity c, group velocity v and lifetime τ. Where branches lie closer together than their widths, heat also passes between them like a wave. That second part, the coherence, comes from the terms of the Green–Kubo formula that join two different branches at one wave vector, each weighted by a Lorentzian of their difference in frequency with the sum of their widths. It is negligible in simple crystals, but its share grows with temperature, and it can dominate in large or soft cells. Both need the modes' widths, and so the cubic part of the energy.

### Polymorph S39

The structure (30 atoms in the primitive cell) is at rest in the potential, and its harmonic constants come from a supercell of 240 atoms.

#### How anharmonic it is

Six supercells were drawn at each temperature from the harmonic phonons' own distribution of displacements, with zero-point motion and without modes under 0.3 THz. The measure is the rms of the force that the harmonic constants miss, over the rms of the whole force. Perturbation theory is taken here to be rough where that passes 0.4.

| T (K) | All atoms | Na | Cl | Cu | Te |
| --- | --- | --- | --- | --- | --- |
| 100 | 0.289 | 0.316 | 0.272 | 0.354 | 0.204 |
| 300 | 0.464 | 0.568 | 0.423 | 0.569 | 0.283 |
| 600 | 0.836 | 0.671 | 0.817 | 0.927 | 0.408 |

#### Third-order force constants

Each atom of the primitive cell was moved by ±0.03 Å along each axis, together with each atom within 6.44 Å of it, in a supercell of 120 atoms. That took 52,704 supercells. From the force F on a third atom, Φ = −[F(+,+) − F(+,−) − F(−,+) + F(−,−)]/(4h²), where h is the step. The constants were kept for the 36,516 ordered sets of three atoms, the first in the primitive cell, that all lie within that range of one another. They should not depend on the order of the three, and averaging over the orders changed them by 1.49%. They should also sum to zero over any one atom, since moving the whole crystal costs nothing. The cut-off breaks that rule slightly, and restoring it changed them by 1.16%.

#### Widths

A mode decays into two others, or merges with one, at a rate given by the golden rule, and its width is that rate over 2π. The sum runs over a mesh of 196 wave vectors, of which 99 are distinct, with tetrahedra for the conservation of energy. Natural isotopes add a width that doesn't depend on temperature. Widths here are full widths in THz, and a lifetime is τ = 1/(2π × width). These are the optical modes at Γ. The rule fails for a mode that is wider than its frequency, and overstates the isotopes' width in a flat branch. No separate long-range electric term is added to the phonons, so the splitting of longitudinal from transverse optical modes is missing at Γ and rough near it.

| Mode | THz | Width at 100 K | 300 K | 600 K | From isotopes | Lifetime at 300 K (ps) |
| --- | --- | --- | --- | --- | --- | --- |
| 4 | 0.60 | 0.0727 | 0.2337 | 0.4713 | 0.0000 | 0.681 |
| 5 | 0.71 | 0.0382 | 0.1253 | 0.2533 | 0.0000 | 1.27 |
| 6 | 0.78 | 0.0362 | 0.1199 | 0.2426 | 0.0001 | 1.33 |
| 7 | 1.02 | 0.0456 | 0.1594 | 0.3245 | 0.0004 | 0.995 |
| 8 | 1.05 | 0.0577 | 0.1979 | 0.4017 | 0.0004 | 0.803 |
| 9 | 1.09 | 0.0484 | 0.1617 | 0.3275 | 0.0004 | 0.982 |
| 10 | 1.22 | 0.0554 | 0.1879 | 0.3812 | 0.0003 | 0.846 |
| 11 | 1.28 | 0.0389 | 0.1316 | 0.2669 | 0.0005 | 1.21 |
| 12 | 1.31 | 0.0543 | 0.1821 | 0.3686 | 0.0003 | 0.873 |
| 13 | 1.38 | 0.0743 | 0.2438 | 0.4929 | 0.0005 | 0.651 |
| 14 | 1.41 | 0.0594 | 0.2016 | 0.4091 | 0.0003 | 0.788 |
| 15 | 1.50 | 0.0696 | 0.2213 | 0.4457 | 0.0003 | 0.718 |
| 16 | 1.56 | 0.0641 | 0.2080 | 0.4199 | 0.0004 | 0.764 |
| 17 | 1.63 | 0.0498 | 0.1653 | 0.3346 | 0.0005 | 0.960 |
| 18 | 1.70 | 0.0532 | 0.1750 | 0.3538 | 0.0006 | 0.907 |
| 19 | 1.72 | 0.0673 | 0.2242 | 0.4538 | 0.0004 | 0.709 |
| 20 | 1.77 | 0.0959 | 0.3021 | 0.6078 | 0.0006 | 0.526 |
| 21 | 1.94 | 0.0658 | 0.2136 | 0.4312 | 0.0005 | 0.743 |
| 22 | 1.98 | 0.0543 | 0.1815 | 0.3676 | 0.0006 | 0.874 |
| 23 | 2.03 | 0.1070 | 0.3383 | 0.6808 | 0.0007 | 0.469 |
| 24 | 2.17 | 0.0903 | 0.2946 | 0.5951 | 0.0004 | 0.540 |
| 25 | 2.25 | 0.0968 | 0.3125 | 0.6307 | 0.0010 | 0.508 |
| 26 | 2.34 | 0.1576 | 0.4981 | 1.0026 | 0.0012 | 0.319 |
| 27 | 2.35 | 0.1024 | 0.3258 | 0.6562 | 0.0007 | 0.487 |
| 28 | 2.47 | 0.1089 | 0.3588 | 0.7253 | 0.0009 | 0.442 |
| 29 | 2.48 | 0.0949 | 0.3071 | 0.6197 | 0.0010 | 0.517 |
| 30 | 2.56 | 0.0953 | 0.3161 | 0.6393 | 0.0009 | 0.502 |
| 31 | 2.60 | 0.1043 | 0.3423 | 0.6917 | 0.0018 | 0.463 |
| 32 | 2.67 | 0.1089 | 0.3471 | 0.6992 | 0.0014 | 0.457 |
| 33 | 2.78 | 0.1288 | 0.4190 | 0.8458 | 0.0029 | 0.377 |
| 34 | 2.86 | 0.0962 | 0.3206 | 0.6490 | 0.0004 | 0.496 |
| 35 | 2.97 | 0.0915 | 0.2970 | 0.5994 | 0.0020 | 0.532 |
| 36 | 3.03 | 0.1091 | 0.3404 | 0.6842 | 0.0038 | 0.462 |
| 37 | 3.09 | 0.1688 | 0.5373 | 1.0823 | 0.0015 | 0.295 |
| 38 | 3.22 | 0.1424 | 0.4538 | 0.9142 | 0.0011 | 0.350 |
| 39 | 3.27 | 0.1535 | 0.4883 | 0.9834 | 0.0021 | 0.325 |
| 40 | 3.48 | 0.1796 | 0.5644 | 1.1352 | 0.0040 | 0.280 |
| 41 | 3.58 | 0.1165 | 0.3730 | 0.7517 | 0.0023 | 0.424 |
| 42 | 3.77 | 0.2024 | 0.6382 | 1.2838 | 0.0046 | 0.248 |
| 43 | 3.86 | 0.1772 | 0.5572 | 1.1207 | 0.0082 | 0.281 |
| 44 | 3.99 | 0.1827 | 0.5816 | 1.1717 | 0.0045 | 0.272 |
| 45 | 4.03 | 0.1898 | 0.6050 | 1.2186 | 0.0071 | 0.260 |
| 46 | 4.27 | 0.2118 | 0.6638 | 1.3357 | 0.0001 | 0.240 |
| 47 | 4.33 | 0.1598 | 0.5075 | 1.0219 | 0.0102 | 0.307 |
| 48 | 4.37 | 0.1647 | 0.5185 | 1.0431 | 0.0010 | 0.306 |
| 49 | 4.42 | 0.1987 | 0.6249 | 1.2569 | 0.0016 | 0.254 |
| 50 | 4.55 | 0.1883 | 0.5878 | 1.1816 | 0.0086 | 0.267 |
| 51 | 4.69 | 0.2037 | 0.6419 | 1.2918 | 0.0070 | 0.245 |
| 52 | 4.78 | 0.2253 | 0.7015 | 1.4098 | 0.0108 | 0.223 |
| 53 | 4.81 | 0.1936 | 0.6131 | 1.2346 | 0.0113 | 0.255 |
| 54 | 4.85 | 0.2006 | 0.6211 | 1.2474 | 0.0038 | 0.255 |
| 55 | 4.92 | 0.2181 | 0.6582 | 1.3188 | 0.0037 | 0.240 |
| 56 | 5.01 | 0.1949 | 0.5777 | 1.1550 | 0.0097 | 0.271 |
| 57 | 5.07 | 0.2129 | 0.6654 | 1.3379 | 0.0071 | 0.237 |
| 58 | 5.18 | 0.2231 | 0.6731 | 1.3495 | 0.0081 | 0.234 |
| 59 | 5.22 | 0.3230 | 1.0075 | 2.0249 | 0.0061 | 0.157 |
| 60 | 5.37 | 0.2605 | 0.7942 | 1.5928 | 0.0117 | 0.197 |
| 61 | 5.44 | 0.3078 | 0.9194 | 1.8396 | 0.0086 | 0.172 |
| 62 | 5.53 | 0.2057 | 0.6246 | 1.2520 | 0.0082 | 0.252 |
| 63 | 5.59 | 0.3753 | 1.1784 | 2.3707 | 0.0039 | 0.135 |
| 64 | 5.64 | 0.2118 | 0.6341 | 1.2691 | 0.0066 | 0.248 |
| 65 | 5.78 | 0.3640 | 1.0746 | 2.1474 | 0.0082 | 0.147 |
| 66 | 5.89 | 0.2368 | 0.6904 | 1.3779 | 0.0312 | 0.221 |
| 67 | 5.94 | 0.4436 | 1.3343 | 2.6719 | 0.0083 | 0.119 |
| 68 | 6.02 | 0.4568 | 1.3837 | 2.7724 | 0.0162 | 0.114 |
| 69 | 6.06 | 0.2970 | 0.8745 | 1.7470 | 0.0157 | 0.179 |
| 70 | 6.12 | 0.3089 | 0.9056 | 1.8083 | 0.0086 | 0.174 |
| 71 | 6.18 | 0.2823 | 0.8254 | 1.6478 | 0.0058 | 0.191 |
| 72 | 6.34 | 0.3540 | 1.0575 | 2.1158 | 0.0277 | 0.147 |
| 73 | 6.41 | 0.3052 | 0.8583 | 1.7059 | 0.0118 | 0.183 |
| 74 | 6.47 | 0.2178 | 0.6298 | 1.2558 | 0.0104 | 0.249 |
| 75 | 6.67 | 0.5238 | 1.4861 | 2.9569 | 0.0107 | 0.106 |
| 76 | 6.73 | 0.3155 | 0.8778 | 1.7427 | 0.0134 | 0.179 |
| 77 | 6.90 | 0.5256 | 1.4550 | 2.8859 | 0.1037 | 0.102 |
| 78 | 7.02 | 0.3752 | 1.0730 | 2.1363 | 0.0561 | 0.141 |
| 79 | 7.05 | 0.4739 | 1.3242 | 2.6291 | 0.0246 | 0.118 |
| 80 | 7.16 | 0.7120 | 2.0209 | 4.0205 | 0.0765 | 0.0759 |
| 81 | 7.44 | 0.3598 | 0.9687 | 1.9154 | 0.0949 | 0.150 |
| 82 | 7.56 | 0.3206 | 0.8911 | 1.7684 | 0.0000 | 0.179 |
| 83 | 7.63 | 0.2907 | 0.8075 | 1.6025 | 0.0270 | 0.191 |
| 84 | 7.79 | 0.4171 | 1.1476 | 2.2741 | 0.0305 | 0.135 |
| 85 | 8.15 | 0.1944 | 0.4944 | 0.9707 | 0.0058 | 0.318 |
| 86 | 8.26 | 0.1618 | 0.4123 | 0.8099 | 0.2929 | 0.226 |
| 87 | 8.39 | 0.1940 | 0.4979 | 0.9784 | 0.0273 | 0.303 |
| 88 | 8.44 | 0.1449 | 0.3649 | 0.7155 | 0.0300 | 0.403 |
| 89 | 8.54 | 0.4319 | 1.1487 | 2.2659 | 0.0817 | 0.129 |
| 90 | 10.43 | 0.0946 | 0.2104 | 0.4055 | 0.0158 | 0.704 |

Over the whole mesh at 300 K, with the branches numbered by frequency and the means weighted by heat capacity:

| Branch | Mean THz | Heat capacity (kJ/(m³ K)) | Mean speed (km/s) | Mean width (THz) | Particle conductivity (mW/(m K)) |
| --- | --- | --- | --- | --- | --- |
| 1 | 0.62 | 19.8 | 0.796 | 0.1097 | 14.7 |
| 2 | 0.73 | 20.0 | 0.794 | 0.1199 | 17.6 |
| 3 | 0.82 | 20.0 | 0.599 | 0.1519 | 5.3 |
| 4 | 0.89 | 20.1 | 0.594 | 0.1431 | 5.5 |
| 5 | 0.96 | 20.1 | 0.510 | 0.1461 | 2.9 |
| 6 | 1.03 | 20.1 | 0.383 | 0.1401 | 2.3 |
| 7 | 1.10 | 20.1 | 0.301 | 0.1470 | 0.9 |
| 8 | 1.15 | 20.1 | 0.309 | 0.1439 | 0.9 |
| 9 | 1.21 | 20.1 | 0.339 | 0.1453 | 1.3 |
| 10 | 1.26 | 20.1 | 0.284 | 0.1496 | 0.8 |
| 11 | 1.31 | 20.1 | 0.237 | 0.1633 | 0.5 |
| 12 | 1.36 | 20.1 | 0.254 | 0.1672 | 0.5 |
| 13 | 1.41 | 20.1 | 0.237 | 0.1708 | 0.5 |
| 14 | 1.48 | 20.1 | 0.263 | 0.1782 | 0.5 |
| 15 | 1.55 | 20.0 | 0.243 | 0.2001 | 0.4 |
| 16 | 1.61 | 20.0 | 0.293 | 0.2086 | 0.5 |
| 17 | 1.67 | 20.0 | 0.273 | 0.2116 | 0.5 |
| 18 | 1.73 | 20.0 | 0.300 | 0.2193 | 0.5 |
| 19 | 1.80 | 20.0 | 0.304 | 0.2111 | 0.5 |
| 20 | 1.87 | 20.0 | 0.280 | 0.2356 | 0.4 |
| 21 | 1.94 | 20.0 | 0.282 | 0.2420 | 0.4 |
| 22 | 2.00 | 20.0 | 0.281 | 0.2619 | 0.4 |
| 23 | 2.06 | 20.0 | 0.265 | 0.2752 | 0.3 |
| 24 | 2.13 | 20.0 | 0.314 | 0.2909 | 0.4 |
| 25 | 2.20 | 19.9 | 0.263 | 0.3082 | 0.3 |
| 26 | 2.27 | 19.9 | 0.226 | 0.3289 | 0.2 |
| 27 | 2.33 | 19.9 | 0.224 | 0.3397 | 0.2 |
| 28 | 2.40 | 19.9 | 0.225 | 0.3706 | 0.2 |
| 29 | 2.46 | 19.9 | 0.257 | 0.3403 | 0.3 |
| 30 | 2.53 | 19.9 | 0.236 | 0.3265 | 0.2 |
| 31 | 2.61 | 19.9 | 0.267 | 0.3261 | 0.3 |
| 32 | 2.71 | 19.8 | 0.254 | 0.3411 | 0.3 |
| 33 | 2.80 | 19.8 | 0.221 | 0.3400 | 0.2 |
| 34 | 2.90 | 19.8 | 0.210 | 0.3517 | 0.2 |
| 35 | 2.99 | 19.8 | 0.247 | 0.3474 | 0.2 |
| 36 | 3.06 | 19.7 | 0.253 | 0.4061 | 0.2 |
| 37 | 3.16 | 19.7 | 0.296 | 0.4788 | 0.2 |
| 38 | 3.27 | 19.7 | 0.270 | 0.4571 | 0.2 |
| 39 | 3.36 | 19.7 | 0.254 | 0.4531 | 0.2 |
| 40 | 3.47 | 19.6 | 0.258 | 0.4636 | 0.2 |
| 41 | 3.61 | 19.6 | 0.243 | 0.4181 | 0.2 |
| 42 | 3.77 | 19.5 | 0.228 | 0.5203 | 0.1 |
| 43 | 3.87 | 19.5 | 0.272 | 0.5675 | 0.2 |
| 44 | 3.96 | 19.5 | 0.247 | 0.5684 | 0.1 |
| 45 | 4.04 | 19.5 | 0.242 | 0.5476 | 0.1 |
| 46 | 4.17 | 19.4 | 0.306 | 0.7067 | 0.2 |
| 47 | 4.34 | 19.4 | 0.205 | 0.5532 | 0.1 |
| 48 | 4.45 | 19.3 | 0.247 | 0.5821 | 0.1 |
| 49 | 4.52 | 19.3 | 0.236 | 0.6082 | 0.1 |
| 50 | 4.59 | 19.3 | 0.217 | 0.6163 | 0.1 |
| 51 | 4.67 | 19.2 | 0.229 | 0.6364 | 0.1 |
| 52 | 4.74 | 19.2 | 0.201 | 0.6595 | 0.1 |
| 53 | 4.79 | 19.2 | 0.197 | 0.6828 | 0.1 |
| 54 | 4.85 | 19.2 | 0.208 | 0.6339 | 0.1 |
| 55 | 4.94 | 19.1 | 0.199 | 0.6843 | 0.1 |
| 56 | 5.00 | 19.1 | 0.197 | 0.6363 | 0.1 |
| 57 | 5.07 | 19.1 | 0.218 | 0.6292 | 0.1 |
| 58 | 5.17 | 19.0 | 0.266 | 0.6899 | 0.1 |
| 59 | 5.28 | 19.0 | 0.215 | 0.8095 | 0.1 |
| 60 | 5.36 | 19.0 | 0.228 | 0.8269 | 0.1 |
| 61 | 5.46 | 18.9 | 0.297 | 0.7939 | 0.1 |
| 62 | 5.55 | 18.9 | 0.346 | 0.8680 | 0.2 |
| 63 | 5.66 | 18.8 | 0.313 | 0.9181 | 0.1 |
| 64 | 5.73 | 18.8 | 0.327 | 0.9208 | 0.1 |
| 65 | 5.81 | 18.8 | 0.312 | 0.9493 | 0.1 |
| 66 | 5.92 | 18.7 | 0.207 | 0.9612 | 0.1 |
| 67 | 5.99 | 18.7 | 0.266 | 0.9753 | 0.1 |
| 68 | 6.07 | 18.6 | 0.211 | 1.1393 | 0.1 |
| 69 | 6.14 | 18.6 | 0.252 | 1.0593 | 0.1 |
| 70 | 6.21 | 18.6 | 0.256 | 0.9785 | 0.1 |
| 71 | 6.30 | 18.5 | 0.228 | 1.0437 | 0.1 |
| 72 | 6.37 | 18.5 | 0.214 | 1.0450 | 0.1 |
| 73 | 6.47 | 18.4 | 0.328 | 1.0223 | 0.1 |
| 74 | 6.55 | 18.4 | 0.304 | 0.9272 | 0.1 |
| 75 | 6.69 | 18.3 | 0.308 | 0.9868 | 0.1 |
| 76 | 6.83 | 18.3 | 0.415 | 1.2276 | 0.2 |
| 77 | 6.97 | 18.2 | 0.292 | 1.1925 | 0.1 |
| 78 | 7.05 | 18.1 | 0.295 | 1.2675 | 0.1 |
| 79 | 7.16 | 18.1 | 0.249 | 1.5744 | 0.1 |
| 80 | 7.28 | 18.0 | 0.453 | 1.4050 | 0.2 |
| 81 | 7.44 | 17.9 | 0.266 | 1.1085 | 0.1 |
| 82 | 7.66 | 17.8 | 0.279 | 1.1589 | 0.1 |
| 83 | 7.77 | 17.7 | 0.323 | 0.9302 | 0.1 |
| 84 | 7.87 | 17.7 | 0.305 | 0.8775 | 0.1 |
| 85 | 8.07 | 17.6 | 0.326 | 0.7976 | 0.1 |
| 86 | 8.25 | 17.5 | 0.307 | 0.6929 | 0.2 |
| 87 | 8.34 | 17.4 | 0.243 | 0.7730 | 0.1 |
| 88 | 8.48 | 17.3 | 0.307 | 0.6127 | 0.2 |
| 89 | 8.62 | 17.2 | 0.375 | 0.5665 | 0.3 |
| 90 | 10.47 | 16.0 | 0.078 | 0.5834 | 0.0 |

The heat capacity comes to 1.73 MJ/(m³ K), and the last column to 0.0679 W/(m K). The mean mode moves at 0.29 km/s and has a width of 0.57 THz, against a mean spacing between branches of 10.50/90 = 0.12 THz. Weighted by the particle conductivity, the median speed is 1.07 km/s, the median lifetime 1.8 ps and the median mean free path 2.0 nm.

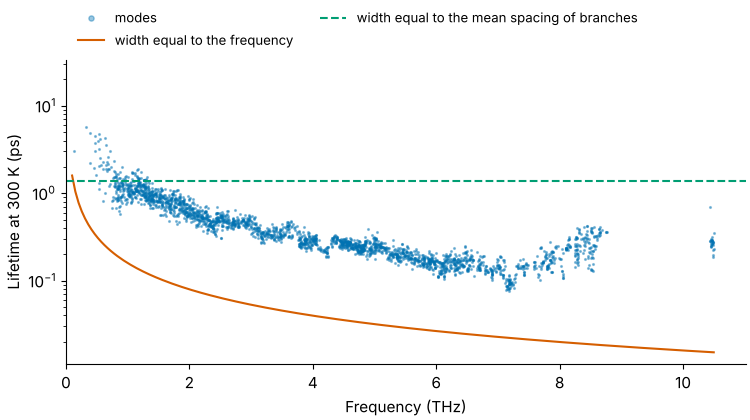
The lifetimes at 300 K of 2,500 modes of S39, picked at random from the mesh's distinct wave vectors. Modes below the dashed line overlap their neighbours, as do some above it where branches crowd. Below the solid line a mode would hardly oscillate, and none of those drawn lies there.

#### The conductivity

Conductivities are in W/(m K). x, y and z are the Cartesian axes in which the conventional cell's unit vectors are a = (1.000, 0.000, 0.000), b = (0.025, 1.000, 0.000), c = (0.014, 0.032, 0.999).

| T (K) | xx | yy | zz | yz | xz | xy | Mean as particles | Mean between branches | Mean in total | Width ÷ frequency, capped at 100%, mean by heat capacity |
| --- | --- | --- | --- | --- | --- | --- | --- | --- | --- | --- |
| 50 | 0.657 | 0.706 | 0.289 | 0.005 | 0.009 | 0.005 | 0.469 | 0.081 | 0.551 | 1.9% |
| 100 | 0.458 | 0.471 | 0.250 | 0.005 | −0.002 | 0.011 | 0.211 | 0.182 | 0.393 | 4.4% |
| 150 | 0.426 | 0.429 | 0.258 | 0.005 | −0.006 | 0.012 | 0.137 | 0.233 | 0.371 | 6.8% |
| 200 | 0.415 | 0.413 | 0.266 | 0.005 | −0.009 | 0.011 | 0.102 | 0.262 | 0.365 | 9.1% |
| 300 | 0.408 | 0.400 | 0.279 | 0.005 | −0.011 | 0.009 | 0.068 | 0.294 | 0.362 | 13.7% |
| 400 | 0.407 | 0.398 | 0.288 | 0.004 | −0.013 | 0.008 | 0.051 | 0.313 | 0.364 | 18.3% |
| 500 | 0.409 | 0.399 | 0.295 | 0.003 | −0.014 | 0.007 | 0.041 | 0.327 | 0.368 | 22.8% |
| 600 | 0.411 | 0.402 | 0.302 | 0.002 | −0.014 | 0.006 | 0.034 | 0.338 | 0.372 | 27.4% |
| 750 | 0.415 | 0.408 | 0.310 | 0.001 | −0.014 | 0.006 | 0.027 | 0.350 | 0.377 | 34.3% |
| 900 | 0.418 | 0.413 | 0.316 | −0.001 | −0.015 | 0.006 | 0.023 | 0.360 | 0.382 | 41.1% |

At 300 K the principal values are 0.277, 0.395 and 0.414, and the terms between branches give 81% of the mean. From 300 to 600 K the mean goes as T to the power 0.04, where particles with a classical heat capacity would give −1. The value at 50 K hangs on few modes, and is the least sure.

With the heat capacity C, the mean conductivity gives the diffusivity κ/C, which sets how fast a change of temperature spreads, and the effusivity √(κC), which sets how much heat a surface takes up.

| T (K) | κ (W/(m K)) | C (MJ/(m³ K)) | Diffusivity (mm²/s) | Effusivity (W √s/(m² K)) |
| --- | --- | --- | --- | --- |
| 100 | 0.393 | 1.28 | 0.308 | 710 |
| 300 | 0.362 | 1.73 | 0.210 | 790 |
| 600 | 0.372 | 1.79 | 0.208 | 820 |

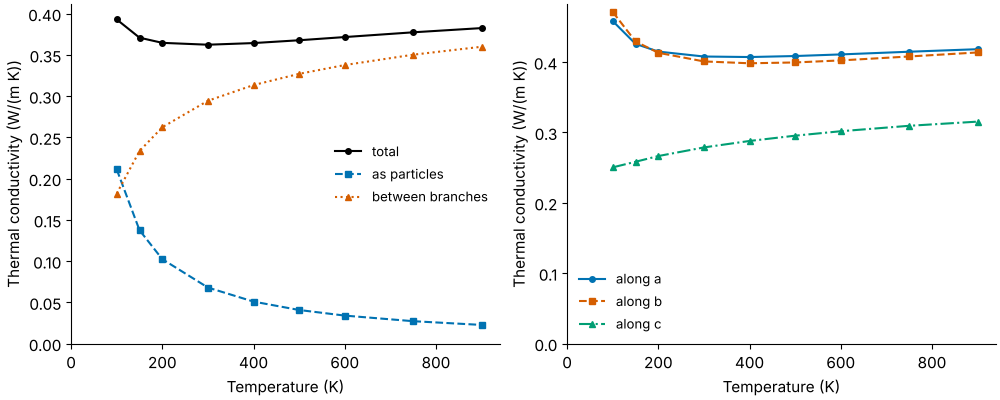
The lattice's thermal conductivity of S39, from the first run (on a mesh, with Lorentzian lines), as the mean over directions with its two parts (left), and in total along the conventional cell's axes (right).

#### Which phonons carry it

| Frequency (THz) | Particle conductivity at 300 K (mW/(m K)) |
| --- | --- |
| 0.00 to 0.52 | 17.2 |
| 0.52 to 1.05 | 30.6 |
| 1.05 to 1.57 | 6.8 |
| 1.57 to 2.10 | 3.7 |
| 2.10 to 2.62 | 1.9 |
| 2.62 to 3.15 | 1.3 |
| 3.15 to 3.67 | 0.9 |
| 3.67 to 4.20 | 0.7 |
| 4.20 to 4.72 | 0.6 |
| 4.72 to 5.25 | 0.6 |
| 5.25 to 5.77 | 0.7 |
| 5.77 to 6.30 | 0.5 |
| 6.30 to 6.82 | 0.7 |
| 6.82 to 7.35 | 0.5 |
| 7.35 to 7.87 | 0.4 |
| 7.87 to 8.40 | 0.4 |
| 8.40 to 8.92 | 0.5 |
| 8.92 to 9.45 | 0.0 |
| 9.45 to 9.97 | 0.0 |
| 9.97 to 10.50 | 0.0 |

| Mean free path up to (nm) | Share of the particle conductivity |
| --- | --- |
| 0.030 | 0.3% |
| 0.060 | 2.3% |
| 0.12 | 8.6% |
| 0.24 | 17.0% |
| 0.48 | 26.9% |
| 0.96 | 37.1% |
| 1.9 | 49.1% |
| 3.9 | 65.6% |
| 7.7 | 82.6% |
| 15 | 98.1% |

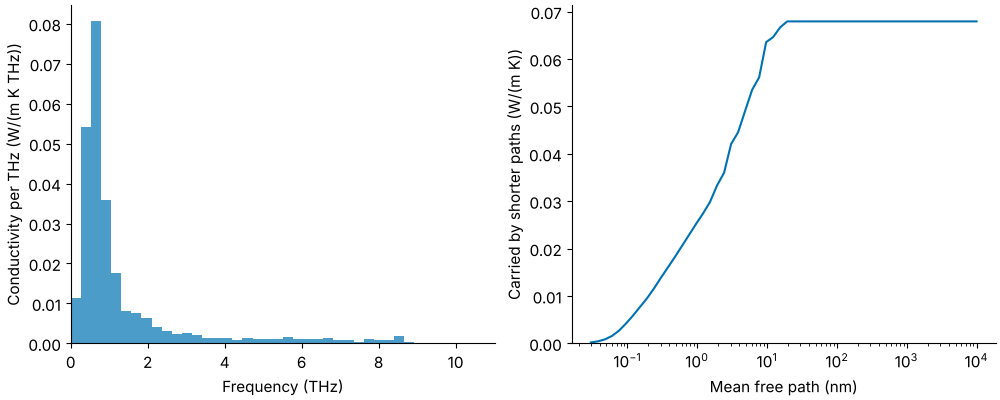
Which phonons of S39 carry the particle part of the conductivity at 300 K, by frequency (left) and accumulated over mean free path (right). Half of it comes from under 0.7 THz, and half from paths shorter than 2.0 nm.

Walls a distance L apart add a rate of about v/L to each mode. This is the mean conductivity with them, taking the terms between branches as unchanged, beside that of an isotopically pure crystal.

| T (K) | Large crystal | L = 10 nm | L = 30 nm | L = 100 nm | L = 1,000 nm | No isotopes |
| --- | --- | --- | --- | --- | --- | --- |
| 100 | 0.393 | 0.305 | 0.343 | 0.372 | 0.390 | 0.394 |
| 300 | 0.362 | 0.348 | 0.356 | 0.360 | 0.362 | 0.363 |
| 600 | 0.372 | 0.367 | 0.370 | 0.371 | 0.372 | 0.372 |

#### Convergence

At 300 K, as means over directions in W/(m K):

| Run | Wave vectors | Range of the constants (Å) | As particles | Between branches | Total |
| --- | --- | --- | --- | --- | --- |
| Main | 196 | 6.44 | 0.068 | 0.294 | 0.362 |
| Coarser mesh | 75 | 6.44 | 0.057 | 0.293 | 0.351 |
| Coarser mesh and shorter range | 75 | 5.28 | 0.056 | 0.294 | 0.349 |

The runs' differences give an error bar on the mean at 300 K. Where the finer mesh gives more, what a mesh misses is taken to go as its spacing.

| Source | Arithmetic | Change (W/(m K)) |
| --- | --- | --- |
| Mesh, carried on to an endless one | (0.362 − 0.351)/(∛(196/75) − 1) | 0.029 |
| Range of the constants | 0.349 − 0.351 | −0.002 |

The root of the sum of their squares is 0.029 W/(m K).

A finite mesh misses the longest sound waves, and relaxation times treat collisions that keep the crystal momentum as if they resisted the flow. Both tend to make the value too low, and leaving out four-phonon scattering and defects makes it too high.

### The polymorph's values

At 300 K the mean is 0.36 ± 0.03 W/(m K). That bar is the mean's alone, and covers the mesh and the range of the third-order constants, but those constants weren't tested against DFT for S39. It doesn't cover the harmonic supercell's size, four-phonon scattering, the shift of frequencies with temperature or defects, which may matter more.

At 300 K S39 conducts 0.408, 0.401 and 0.279 W/(m K) along its conventional axes a, b and c. Half of its particle part comes from mean free paths under 2.0 nm, and grains of 30 nm would bring the mean down to 0.356 W/(m K).

In S39 the modes' widths at 300 K average 14% of their frequencies, counting none as over 100%, and modes wider than their frequency hold 0.0% of the heat capacity. The theory takes the widths to be small, so the value is far rougher than its bar. For these phonons DFT's structure of S39 was relaxed afresh in the learned potential, which changed it by 2.1% in volume and up to 0.64 Å in an atom's place. The phonons are those of the result, which can differ from the search's structure too. In S39 46% of the rms force at 300 K isn't harmonic, so its values at that temperature and above are rough. No separate long-range electric term is added to the phonons, so the splitting of longitudinal from transverse optical modes is missing at Γ and rough near it. The values are for a perfect crystal, and assume that the phase survives at each temperature.

The terms between branches here have Lorentzian lines, which overstate the pairs of modes that lie far apart in frequency. A rough test took the modes as damped oscillators instead, with 16 wave vectors, a small supercell and the widths found before. At 300 K it lowers the mean conductivity of S39 by 13%, or 15% in the worst direction. So the values with Lorentzians are probably too high by about that much, which their bars don't cover.

## Inelastic neutron scattering of polymorph S39

The phonons here are calculated in the learned interatomic potential that was used for the structure search.

A neutron that creates a phonon loses that phonon's energy, so the scattering at each momentum transfer Q maps the spectrum. For one mode of angular frequency ω and eigenvector e, the strength is |Σ b·exp(−Q·U·Q/2)·(Q·e)/√m|²·(n + 1)·ħ/(2ω). Σ runs over the primitive cell's N atoms, b is the natural element's coherent scattering length in pymatgen's table, U the atom's mean square displacement, m its mass and n the mode's occupation. The dynamical matrix is taken at Q with the atoms' positions in its phases, so e already holds the phase factor through which the atoms interfere. S(Q, E) is the sum of the strengths in an energy bin, averaged over the directions of Q, and divided by N and by the bin's width. Modes under 0.1 THz are left out.

### Polymorph S39

The phonons are the learned potential's, from a supercell of 240 atoms. In each of 40 shells of Q, 0.25 1/Å thick, 100 vectors were drawn at random. The table gives S(Q, E) in thousandths of fm² per meV and atom, averaged over ranges of Q in 1/Å. Empty rows are skipped. Below the optical modes the scattering comes from few of the vectors, and is the least sure. Warming fills the low modes, but its thermal factor also weakens every one-phonon line, so the warm spectrum can lie under the cold one at high energies.

| Energy (meV) | 20 K, Q 0 to 2 | 20 K, Q 2 to 4 | 20 K, Q 4 to 6 | 20 K, Q 6 to 8 | 20 K, Q 8 to 10 | 300 K, Q 2 to 10 |
| --- | --- | --- | --- | --- | --- | --- |
| 0.0 to 1.1 | 2.2 | 102.4 | 185.3 | 229.9 | 335.3 | 775.8 |
| 1.1 to 2.3 | 4.8 | 135.5 | 195.3 | 427.6 | 562.0 | 847.5 |
| 2.3 to 3.4 | 14.3 | 225.8 | 487.4 | 800.8 | 1153.5 | 1202.2 |
| 3.4 to 4.5 | 22.1 | 291.8 | 635.6 | 1086.4 | 1595.5 | 1211.8 |
| 4.5 to 5.6 | 20.6 | 301.8 | 624.5 | 1060.0 | 1575.6 | 1072.2 |
| 5.6 to 6.8 | 13.8 | 202.3 | 433.2 | 745.9 | 1108.4 | 680.1 |
| 6.8 to 7.9 | 12.1 | 166.2 | 355.1 | 598.8 | 915.8 | 510.0 |
| 7.9 to 9.0 | 10.9 | 145.2 | 332.8 | 548.6 | 831.4 | 428.0 |
| 9.0 to 10.2 | 10.7 | 128.3 | 287.9 | 494.7 | 712.3 | 347.6 |
| 10.2 to 11.3 | 10.0 | 99.1 | 236.7 | 387.0 | 574.0 | 256.7 |
| 11.3 to 12.4 | 7.8 | 79.6 | 184.1 | 325.2 | 434.8 | 186.0 |
| 12.4 to 13.5 | 9.2 | 74.0 | 179.5 | 311.4 | 445.5 | 168.3 |
| 13.5 to 14.7 | 7.2 | 56.1 | 143.6 | 253.3 | 337.2 | 126.2 |
| 14.7 to 15.8 | 5.9 | 42.9 | 103.9 | 190.1 | 255.3 | 91.1 |
| 15.8 to 16.9 | 9.0 | 58.4 | 155.6 | 278.8 | 381.0 | 128.1 |
| 16.9 to 18.1 | 4.8 | 33.9 | 82.3 | 145.6 | 185.5 | 66.0 |
| 18.1 to 19.2 | 8.2 | 46.6 | 112.8 | 202.4 | 289.4 | 86.4 |
| 19.2 to 20.3 | 10.5 | 56.2 | 146.2 | 259.3 | 358.0 | 107.2 |
| 20.3 to 21.5 | 8.6 | 43.7 | 110.7 | 198.0 | 273.2 | 81.4 |
| 21.5 to 22.6 | 7.6 | 42.2 | 108.4 | 185.3 | 261.3 | 77.1 |
| 22.6 to 23.7 | 7.3 | 38.3 | 106.2 | 180.1 | 250.9 | 69.9 |
| 23.7 to 24.8 | 8.8 | 42.5 | 111.3 | 196.3 | 267.3 | 71.0 |
| 24.8 to 26.0 | 10.1 | 48.8 | 128.7 | 230.6 | 319.6 | 82.6 |
| 26.0 to 27.1 | 8.9 | 42.8 | 118.9 | 213.5 | 312.8 | 75.3 |
| 27.1 to 28.2 | 5.4 | 26.0 | 68.2 | 121.0 | 168.4 | 44.4 |
| 28.2 to 29.4 | 6.5 | 32.4 | 95.7 | 160.1 | 222.8 | 54.3 |
| 29.4 to 30.5 | 5.4 | 25.2 | 71.8 | 123.2 | 174.8 | 39.8 |
| 30.5 to 31.6 | 3.5 | 17.8 | 51.5 | 87.8 | 111.6 | 28.9 |
| 31.6 to 32.7 | 5.7 | 29.2 | 83.6 | 134.6 | 192.6 | 44.6 |
| 32.7 to 33.9 | 3.7 | 15.6 | 47.3 | 80.0 | 120.6 | 27.3 |
| 33.9 to 35.0 | 5.0 | 24.5 | 64.9 | 118.8 | 149.3 | 36.4 |
| 35.0 to 36.1 | 3.5 | 16.8 | 48.7 | 86.7 | 108.2 | 24.7 |
| 36.1 to 37.3 | 0.1 | 0.4 | 1.6 | 2.9 | 5.0 | 0.9 |
| 42.9 to 44.0 | 2.0 | 6.4 | 21.8 | 31.6 | 47.3 | 9.6 |

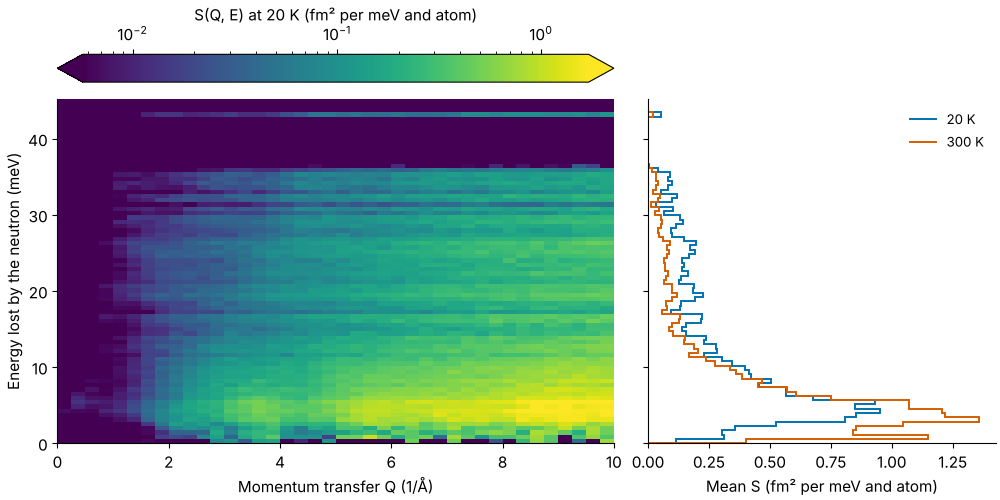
The coherent one-phonon scattering by a powder of S39 at 20 K (left, on a logarithmic scale), and its mean over Q from 2 to 10 1/Å at two temperatures (right). The speckle comes from sampling 100 vectors in each shell of Q.

These are the peaks of the mean spectrum at 20 K. A peak is a bin, 0.56 meV wide, that stands over three combined standard errors above the dip between it and any higher one. The search starts after the first bin that lies wholly above 0.1 THz, and at most the ten highest are listed.

| Energy (meV) | THz | S (fm² per meV and atom) | Standard error of S over ten batches of directions |
| --- | --- | --- | --- |
| 4.2 | 1.02 | 0.9519 | ±0.0234 |
| 5.4 | 1.30 | 0.9327 | ±0.0113 |
| 8.2 | 1.98 | 0.5048 | ±0.0081 |
| 12.1 | 2.93 | 0.2834 | ±0.0044 |
| 16.7 | 4.03 | 0.2201 | ±0.0034 |
| 19.5 | 4.71 | 0.2251 | ±0.0039 |
| 22.3 | 5.39 | 0.1637 | ±0.0017 |
| 25.1 | 6.07 | 0.1909 | ±0.0041 |
| 26.2 | 6.35 | 0.1973 | ±0.0040 |
| 29.1 | 7.03 | 0.1416 | ±0.0022 |

### Limits

As a test, six supercells were drawn from the harmonic phonons' own distribution of displacements, with zero-point motion. This is the rms force that the harmonic constants miss in them, as a share of the whole, at the first of 100, 300 and 600 K where it passes 40%. A large share need not shift an element's mean frequency much.

| T (K) | All atoms of S39 | Na | Cl | Cu | Te |
| --- | --- | --- | --- | --- | --- |
| 300 | 46% | 57% | 42% | 57% | 28% |

The bars cover the sampling alone. Incoherent scattering, absorption, scattering by several phonons and the modes' widths are left out, as is which Q and E an instrument can reach. For these phonons DFT's structure of S39 was relaxed afresh in the learned potential, which changed it by 2.1% in volume and up to 0.64 Å in an atom's place. The phonons are those of the result, which can differ from the search's structure too. In S39 46% of the rms force at 300 K isn't harmonic, so its values at that temperature and above are rough. No separate long-range electric term is added to the phonons, so the splitting of longitudinal from transverse optical modes is missing at Γ and rough near it.

## Powder patterns and thermal motion of polymorph S39

DFT here is VASP in r²SCAN+rVV10.

The phonons here are calculated in the learned interatomic potential that was used for the structure search.

A powder pattern is how a laboratory would recognise the phase. The lines' places follow from the cell by Bragg's law, λ = 2d sin θ, and their strengths from the structure factor F = Σ f·exp(−2π² g·U·g)·exp(2πi g·r), summed over the atoms. Here g is the reciprocal vector of length 1/d, r an atom's place, U its tensor of mean square displacements, and f its scattering strength. For X-rays f starts at the atomic number and falls with sin θ/λ, and for neutrons it's a fixed length, which doesn't grow with the atomic number. Both come from standard tables for neutral, natural atoms. The wavelength is set to λ = 1.5406 Å (copper Kα₁) throughout.

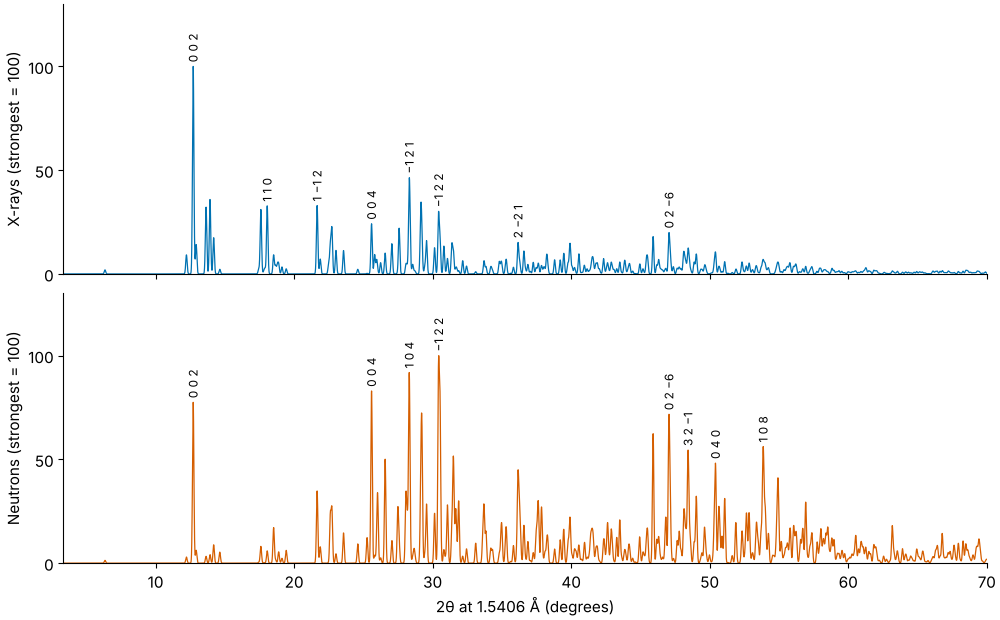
The calculated powder pattern of S39, for X-rays (top) and neutrons (bottom). Lines are given a full width of 0.12°, and some strong peaks are labelled, in the conventional cell of S39, by the reflection that adds the most at their top.

### Polymorph S39

DFT's static cell, in P1, has a = 6.799, b = 7.190 and c = 13.745 Å, with α = 87.9°, β = 88.4° and γ = 89.1°. The thermal strain comes from the learned potential's phonons in twelve strained cells. To first order it is the elastic compliance times Σ E·γ/V, where E is a mode's energy with its zero-point part, γ its Grüneisen tensor and V the volume. At 300 K that gives 0.68%, 0.63% and 1.33% along a, b and c. The cell then has a = 6.849, b = 7.238 and c = 13.928 Å, with α = 88.6°, β = 87.8° and γ = 91.4°, which is 2.7% larger in volume. The fractional coordinates are left as DFT's.

#### Thermal motion

An atom of mass m has U = Σ E·e·e*/(m·ω²), averaged over the mesh's wave vectors and summed over the branches, where E is a mode's energy with its zero-point part and e the atom's part of its eigenvector. These come from the learned potential's harmonic phonons, on a mesh of 10×10×6. A finite mesh misses a little of the longest waves' motion. At 300 K the distinct sites have the following, in Å², with B = 8π²U for the mean.

| Element and Wyckoff letter | x | y | z | Least U | Middle | Greatest | Mean U | B |
| --- | --- | --- | --- | --- | --- | --- | --- | --- |
| Na a | 0.8264 | 0.5307 | 0.9665 | 0.0293 | 0.0319 | 0.0419 | 0.0344 | 2.72 |
| Na a | 0.1487 | 0.9526 | 0.4662 | 0.0277 | 0.0343 | 0.0430 | 0.0350 | 2.77 |
| Na a | 0.3101 | 0.0162 | 0.9821 | 0.0313 | 0.0328 | 0.0583 | 0.0408 | 3.22 |
| Na a | 0.6416 | 0.4902 | 0.4832 | 0.0312 | 0.0384 | 0.0749 | 0.0482 | 3.80 |
| Cl a | 0.4063 | 0.2291 | 0.3993 | 0.0208 | 0.0231 | 0.0356 | 0.0265 | 2.09 |
| Cl a | 0.5962 | 0.2500 | 0.8934 | 0.0210 | 0.0265 | 0.0326 | 0.0267 | 2.11 |
| Cl a | 0.4140 | 0.7287 | 0.3680 | 0.0203 | 0.0295 | 0.0443 | 0.0314 | 2.48 |
| Cl a | 0.5511 | 0.7731 | 0.8779 | 0.0195 | 0.0297 | 0.0389 | 0.0293 | 2.32 |
| Cl a | 0.9787 | 0.2186 | 0.0644 | 0.0301 | 0.0316 | 0.0405 | 0.0341 | 2.69 |
| Cl a | 0.4486 | 0.3371 | 0.6492 | 0.0232 | 0.0268 | 0.0434 | 0.0311 | 2.46 |
| Cl a | 0.8709 | 0.7384 | 0.5724 | 0.0229 | 0.0309 | 0.0405 | 0.0314 | 2.48 |
| Cl a | 0.6428 | 0.6399 | 0.1328 | 0.0239 | 0.0279 | 0.0656 | 0.0391 | 3.09 |
| Cl a | 0.9004 | 0.0182 | 0.3088 | 0.0265 | 0.0369 | 0.0450 | 0.0361 | 2.85 |
| Cl a | 0.0540 | 0.5113 | 0.8046 | 0.0219 | 0.0240 | 0.0446 | 0.0302 | 2.38 |
| Cl a | 0.9305 | 0.5073 | 0.3319 | 0.0256 | 0.0364 | 0.0490 | 0.0370 | 2.92 |
| Cl a | 0.0585 | 0.0092 | 0.8238 | 0.0231 | 0.0279 | 0.0365 | 0.0291 | 2.30 |
| Cl a | 0.3524 | 0.8162 | 0.6306 | 0.0232 | 0.0279 | 0.0481 | 0.0331 | 2.61 |
| Cl a | 0.1063 | 0.7399 | 0.0848 | 0.0225 | 0.0279 | 0.0383 | 0.0296 | 2.33 |
| Cl a | 0.4920 | 0.1057 | 0.1509 | 0.0215 | 0.0248 | 0.0482 | 0.0315 | 2.49 |
| Cl a | 0.9673 | 0.2388 | 0.5719 | 0.0234 | 0.0309 | 0.0401 | 0.0314 | 2.48 |
| Cu a | 0.5559 | 0.9958 | 0.3041 | 0.0337 | 0.0359 | 0.0819 | 0.0505 | 3.99 |
| Cu a | 0.7199 | 0.0076 | 0.7896 | 0.0214 | 0.0310 | 0.0340 | 0.0288 | 2.27 |
| Cu a | 0.3529 | 0.4012 | 0.8275 | 0.0286 | 0.0395 | 0.0777 | 0.0486 | 3.84 |
| Cu a | 0.2768 | 0.4661 | 0.3029 | 0.0204 | 0.0298 | 0.0376 | 0.0293 | 2.31 |
| Cu a | 0.2745 | 0.7445 | 0.7919 | 0.0309 | 0.0408 | 0.0534 | 0.0417 | 3.29 |
| Cu a | 0.8959 | 0.7632 | 0.2169 | 0.0348 | 0.0595 | 0.0984 | 0.0642 | 5.07 |
| Cu a | 0.1533 | 0.2257 | 0.7083 | 0.0361 | 0.0445 | 0.0869 | 0.0559 | 4.41 |
| Cu a | 0.0106 | 0.2920 | 0.2160 | 0.0475 | 0.0511 | 0.0730 | 0.0572 | 4.52 |
| Te a | 0.6607 | 0.0208 | 0.6155 | 0.0168 | 0.0220 | 0.0261 | 0.0216 | 1.71 |
| Te a | 0.3294 | 0.4319 | 0.1280 | 0.0160 | 0.0213 | 0.0261 | 0.0211 | 1.67 |

| T (K) | Mean U of Na | Mean U of Cl | Mean U of Cu | Mean U of Te |
| --- | --- | --- | --- | --- |
| 0 | 0.0066 | 0.0043 | 0.0044 | 0.0019 |
| 100 | 0.0146 | 0.0115 | 0.0162 | 0.0074 |
| 200 | 0.0269 | 0.0215 | 0.0315 | 0.0143 |
| 300 | 0.0396 | 0.0317 | 0.0470 | 0.0214 |
| 400 | 0.0525 | 0.0421 | 0.0626 | 0.0284 |
| 600 | 0.0783 | 0.0629 | 0.0937 | 0.0426 |
| 900 | 0.1172 | 0.0942 | 0.1405 | 0.0638 |

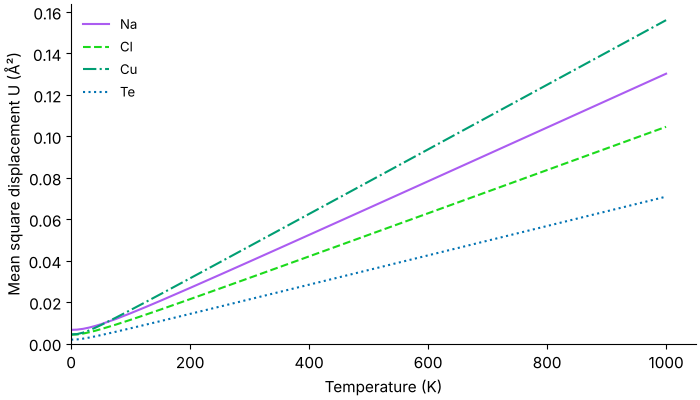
The harmonic mean square displacement along one direction in S39, averaged over directions and over each element's atoms. What remains at 0 K is zero-point motion.

#### The strongest X-ray line, worked through

For 0 0 2, d = 6.9569 Å, so 2θ = 12.71° and sin θ/λ = 0.0719 per Å. Each element's sum is over its atoms in the calculated cell of 30, and holds their phases and thermal factors.

| Element | f (electrons) | Sum, real part | Imaginary part |
| --- | --- | --- | --- |
| Na | 10.23 | 3.724 | −1.236 |
| Cl | 16.03 | −0.520 | 0.182 |
| Cu | 27.93 | −6.448 | −1.702 |
| Te | 49.85 | 0.082 | 1.979 |

Adding f times each sum gives |F| = 152.0 electrons. The line's strength is |F|² times the number of equivalent reflections, 2, times the Lorentz and polarisation factor (1 + cos²2θ)/(sin²θ·cos θ) = 160.2. Neutrons have the same form without the factor 1 + cos²2θ.

#### Lines

From 2θ = 3.1° to 70°, 455 distinct reflections reach 1% of the strongest for X-rays or for neutrons. These are the 150 strongest. Reflections that overlap are listed apart.

| h k l | d (Å) | 2θ (°) | Equivalents | X-ray F (electrons) | X-ray strength (strongest = 100) | Neutron F (fm) | Neutron strength (strongest = 100) |
| --- | --- | --- | --- | --- | --- | --- | --- |
| 0 1 0 | 7.2336 | 12.23 | 2 | 44.3 | 9.2 | 7.7 | 3.3 |
| 0 0 2 | 6.9569 | 12.71 | 2 | 152.0 | 100.0 | 41.0 | 86.4 |
| 1 0 0 | 6.8421 | 12.93 | 2 | 58.2 | 14.1 | 11.8 | 6.9 |
| 0 1 1 | 6.4854 | 13.64 | 2 | 92.7 | 32.2 | 9.0 | 3.7 |
| 0 1 −1 | 6.3528 | 13.93 | 2 | 99.9 | 35.9 | 10.3 | 4.5 |
| 1 0 1 | 6.2357 | 14.19 | 2 | 71.1 | 17.5 | 15.4 | 9.9 |
| 1 −1 0 | 5.0353 | 17.60 | 2 | 118.0 | 31.0 | 18.3 | 9.0 |
| 1 1 0 | 4.9086 | 18.06 | 2 | 124.6 | 32.8 | 16.0 | 6.6 |
| 1 0 −2 | 4.7869 | 18.52 | 2 | 67.5 | 9.1 | 27.9 | 19.1 |
| 1 −1 2 | 4.1000 | 21.66 | 2 | 129.4 | 24.3 | 41.3 | 30.9 |
| 1 1 2 | 4.0980 | 21.67 | 2 | 77.8 | 8.8 | 21.1 | 8.0 |
| −1 1 2 | 4.0582 | 21.88 | 2 | 71.0 | 7.2 | 22.3 | 8.8 |
| 1 1 −2 | 3.9288 | 22.61 | 2 | 101.2 | 13.6 | 38.8 | 25.0 |
| 1 0 3 | 3.9096 | 22.73 | 2 | 127.8 | 21.5 | 41.3 | 28.0 |
| 0 1 −3 | 3.8603 | 23.02 | 2 | 94.2 | 11.4 | 17.7 | 5.0 |
| 1 0 −3 | 3.7722 | 23.57 | 2 | 96.2 | 11.3 | 32.5 | 16.2 |
| 0 2 0 | 3.6168 | 24.59 | 2 | 44.7 | 2.2 | 27.0 | 10.3 |
| 0 2 1 | 3.5222 | 25.27 | 2 | 16.4 | 0.3 | 32.0 | 13.7 |
| 0 0 4 | 3.4784 | 25.59 | 2 | 149.6 | 22.9 | 81.0 | 86.0 |
| 1 1 3 | 3.4490 | 25.81 | 2 | 96.0 | 9.3 | 18.0 | 4.2 |
| 2 0 0 | 3.4210 | 26.03 | 2 | 32.6 | 1.1 | 52.6 | 35.1 |
| 2 0 1 | 3.3522 | 26.57 | 2 | 103.1 | 10.1 | 67.7 | 55.8 |
| 2 0 −1 | 3.2928 | 27.06 | 2 | 121.9 | 13.5 | 31.8 | 11.9 |
| 0 2 2 | 3.2427 | 27.48 | 2 | 24.8 | 0.5 | 49.8 | 28.4 |
| 1 −2 0 | 3.2318 | 27.58 | 2 | 158.5 | 21.9 | 29.6 | 10.0 |
| 0 2 −2 | 3.1764 | 28.07 | 2 | 72.1 | 4.4 | 56.7 | 35.3 |
| 1 2 0 | 3.1644 | 28.18 | 2 | 33.3 | 0.9 | 35.5 | 13.7 |
| −1 2 1 | 3.1510 | 28.30 | 2 | 162.6 | 21.9 | 54.4 | 32.0 |
| 1 0 4 | 3.1501 | 28.31 | 2 | 127.6 | 13.5 | 74.5 | 59.9 |
| 1 −2 1 | 3.1450 | 28.36 | 2 | 141.5 | 16.5 | 38.2 | 15.7 |
| 2 1 0 | 3.0626 | 29.14 | 2 | 151.8 | 17.9 | 47.3 | 22.9 |
| 1 2 −1 | 3.0593 | 29.17 | 2 | 119.1 | 11.0 | 41.9 | 18.0 |
| 1 0 −4 | 3.0536 | 29.22 | 2 | 131.5 | 13.4 | 77.7 | 61.4 |
| 2 1 1 | 3.0197 | 29.56 | 2 | 143.4 | 15.5 | 56.1 | 31.4 |
| 2 1 −1 | 2.9630 | 30.14 | 2 | 132.2 | 12.6 | 52.8 | 26.8 |
| −1 2 2 | 2.9359 | 30.42 | 2 | 198.7 | 28.0 | 103.0 | 100.0 |
| 1 −2 2 | 2.9261 | 30.53 | 2 | 136.6 | 13.1 | 78.9 | 58.4 |
| 1 2 2 | 2.9247 | 30.54 | 2 | 65.1 | 3.0 | 50.6 | 24.0 |
| 1 1 4 | 2.8999 | 30.81 | 2 | 139.4 | 13.4 | 27.9 | 7.2 |
| 1 −1 4 | 2.8765 | 31.07 | 2 | 94.2 | 6.0 | 50.9 | 23.5 |
| 2 −1 2 | 2.8757 | 31.07 | 2 | 46.4 | 1.5 | 29.3 | 7.8 |
| −1 1 4 | 2.8476 | 31.39 | 2 | 137.8 | 12.6 | 44.6 | 17.7 |
| 1 2 −2 | 2.8380 | 31.50 | 2 | 126.8 | 10.6 | 79.2 | 55.4 |
| −2 1 2 | 2.8240 | 31.66 | 2 | 55.0 | 2.0 | 54.3 | 25.8 |
| 0 2 −3 | 2.8178 | 31.73 | 2 | 60.0 | 2.3 | 29.9 | 7.8 |
| 2 0 3 | 2.8052 | 31.88 | 2 | 49.0 | 1.5 | 62.1 | 33.3 |
| 2 1 −2 | 2.7574 | 32.44 | 2 | 78.5 | 3.8 | 30.3 | 7.7 |
| 2 0 −3 | 2.7038 | 33.11 | 2 | 42.7 | 1.1 | 36.5 | 10.7 |
| 1 2 3 | 2.6638 | 33.62 | 2 | 9.1 | 0.0 | 39.3 | 12.1 |
| −1 2 3 | 2.6570 | 33.71 | 2 | 105.3 | 6.3 | 60.6 | 28.6 |
| 1 −2 3 | 2.6462 | 33.85 | 2 | 79.1 | 3.5 | 46.4 | 16.7 |
| 2 −1 3 | 2.6204 | 34.19 | 2 | 49.0 | 1.3 | 31.7 | 7.6 |
| 1 2 −3 | 2.5667 | 34.93 | 2 | 88.3 | 4.1 | 37.9 | 10.5 |
| −2 1 3 | 2.5621 | 34.99 | 2 | 79.6 | 3.3 | 46.5 | 15.7 |
| 1 0 −5 | 2.5437 | 35.25 | 2 | 66.4 | 2.3 | 32.5 | 7.6 |
| 0 2 4 | 2.5393 | 35.32 | 2 | 107.3 | 5.9 | 46.4 | 15.4 |
| 2 1 −3 | 2.5042 | 35.83 | 2 | 80.5 | 3.2 | 36.8 | 9.4 |
| 2 −2 1 | 2.4821 | 36.16 | 2 | 171.9 | 14.4 | 79.7 | 43.4 |
| 0 2 −4 | 2.4761 | 36.25 | 2 | 81.0 | 3.2 | 55.6 | 21.0 |
| −2 2 1 | 2.4727 | 36.30 | 2 | 82.4 | 3.3 | 39.8 | 10.8 |
| 2 2 0 | 2.4543 | 36.58 | 2 | 151.5 | 10.9 | 54.9 | 20.2 |
| 2 2 1 | 2.4357 | 36.87 | 2 | 99.2 | 4.6 | 41.9 | 11.6 |
| 2 2 −1 | 2.3987 | 37.46 | 2 | 78.6 | 2.8 | 46.1 | 13.7 |
| 2 0 −4 | 2.3934 | 37.55 | 2 | 44.7 | 0.9 | 42.7 | 11.6 |
| 1 2 4 | 2.3886 | 37.63 | 2 | 101.3 | 4.6 | 67.6 | 29.1 |
| 2 −2 2 | 2.3756 | 37.84 | 2 | 69.4 | 2.1 | 47.2 | 14.0 |
| −1 2 4 | 2.3728 | 37.89 | 2 | 58.2 | 1.5 | 44.5 | 12.4 |
| 2 1 4 | 2.3519 | 38.24 | 2 | 103.1 | 4.6 | 36.2 | 8.1 |
| 2 2 2 | 2.3477 | 38.31 | 2 | 85.8 | 3.2 | 40.9 | 10.3 |
| 0 0 6 | 2.3190 | 38.80 | 2 | 127.9 | 6.8 | 35.5 | 7.6 |
| 1 2 −4 | 2.2956 | 39.21 | 2 | 80.7 | 2.7 | 36.7 | 8.0 |
| 2 2 −2 | 2.2827 | 39.44 | 2 | 97.2 | 3.8 | 43.5 | 11.0 |
| 3 0 0 | 2.2807 | 39.48 | 2 | 129.2 | 6.7 | 37.6 | 8.3 |
| 3 0 1 | 2.2646 | 39.77 | 2 | 83.1 | 2.7 | 36.7 | 7.7 |
| 1 −3 1 | 2.2580 | 39.89 | 2 | 114.5 | 5.1 | 38.3 | 8.4 |
| 1 3 0 | 2.2561 | 39.93 | 2 | 158.3 | 9.8 | 52.6 | 15.8 |
| 0 2 −5 | 2.1791 | 41.40 | 2 | 73.9 | 2.0 | 48.9 | 12.8 |
| 3 −1 1 | 2.1744 | 41.50 | 2 | 126.7 | 5.8 | 49.7 | 13.2 |
| 1 3 2 | 2.1693 | 41.60 | 2 | 111.9 | 4.5 | 39.4 | 8.2 |
| −3 1 1 | 2.1549 | 41.89 | 2 | 114.8 | 4.6 | 37.8 | 7.5 |
| 2 0 −5 | 2.1192 | 42.63 | 2 | 82.1 | 2.3 | 55.4 | 15.6 |
| 2 1 5 | 2.1074 | 42.88 | 2 | 120.4 | 4.8 | 52.6 | 14.0 |
| 3 1 2 | 2.0885 | 43.29 | 2 | 87.9 | 2.5 | 52.8 | 13.8 |
| 3 0 3 | 2.0786 | 43.50 | 2 | 133.1 | 5.7 | 68.6 | 23.1 |
| 3 0 −3 | 2.0161 | 44.92 | 2 | 39.2 | 0.5 | 41.2 | 7.9 |
| 2 −3 0 | 1.9950 | 45.43 | 2 | 144.6 | 6.1 | 47.3 | 10.2 |
| 3 1 3 | 1.9914 | 45.51 | 2 | 154.3 | 7.0 | 58.7 | 15.6 |
| 0 2 6 | 1.9749 | 45.91 | 2 | 238.2 | 16.2 | 122.0 | 66.6 |
| 2 2 −4 | 1.9644 | 46.17 | 2 | 122.1 | 4.2 | 53.0 | 12.4 |
| −3 1 3 | 1.9591 | 46.31 | 2 | 115.1 | 3.7 | 40.9 | 7.4 |
| 3 −2 1 | 1.9380 | 46.84 | 2 | 87.5 | 2.1 | 69.0 | 20.6 |
| 0 2 −6 | 1.9302 | 47.04 | 2 | 212.5 | 12.2 | 114.3 | 56.0 |
| −3 2 1 | 1.9277 | 47.11 | 2 | 136.9 | 5.1 | 78.3 | 26.3 |
| 1 2 6 | 1.9071 | 47.65 | 2 | 57.4 | 0.9 | 49.5 | 10.3 |
| 3 2 1 | 1.9013 | 47.80 | 2 | 108.1 | 3.1 | 63.1 | 16.6 |
| 1 0 −7 | 1.8894 | 48.12 | 2 | 131.5 | 4.4 | 45.7 | 8.6 |
| −1 2 6 | 1.8880 | 48.16 | 2 | 96.1 | 2.4 | 49.9 | 10.3 |
| 2 0 −6 | 1.8861 | 48.21 | 2 | 125.5 | 4.0 | 44.2 | 8.0 |
| 2 2 5 | 1.8829 | 48.30 | 2 | 87.6 | 2.0 | 50.1 | 10.3 |
| 3 −1 4 | 1.8791 | 48.40 | 2 | 42.8 | 0.5 | 43.1 | 7.6 |
| 3 2 −1 | 1.8782 | 48.43 | 2 | 146.0 | 5.4 | 89.7 | 32.8 |
| 2 −2 5 | 1.8770 | 48.46 | 2 | 151.9 | 5.8 | 72.8 | 21.6 |
| 3 0 −4 | 1.8745 | 48.53 | 2 | 123.0 | 3.8 | 51.1 | 10.6 |
| 1 3 −4 | 1.8622 | 48.87 | 2 | 135.6 | 4.6 | 48.1 | 9.3 |
| −2 2 5 | 1.8570 | 49.01 | 2 | 151.3 | 5.7 | 75.2 | 22.6 |
| 1 −1 7 | 1.8557 | 49.05 | 2 | 130.5 | 4.2 | 59.7 | 14.2 |
| 1 2 −6 | 1.8359 | 49.62 | 2 | 109.7 | 2.9 | 66.6 | 17.4 |
| 3 −2 3 | 1.8115 | 50.33 | 2 | 131.2 | 4.0 | 69.2 | 18.3 |
| 0 4 0 | 1.8084 | 50.42 | 2 | 195.7 | 8.9 | 112.4 | 48.2 |
| 2 2 −5 | 1.8011 | 50.64 | 2 | 103.0 | 2.4 | 79.7 | 24.1 |
| 3 0 5 | 1.7982 | 50.73 | 2 | 84.4 | 1.6 | 59.5 | 13.4 |
| 3 2 3 | 1.7929 | 50.89 | 2 | 69.2 | 1.1 | 61.8 | 14.4 |
| −3 2 3 | 1.7866 | 51.08 | 2 | 147.1 | 4.9 | 92.0 | 31.6 |
| 0 4 2 | 1.7611 | 51.88 | 2 | 68.5 | 1.0 | 64.8 | 15.3 |
| 3 −1 5 | 1.7467 | 52.34 | 2 | 150.1 | 4.8 | 66.5 | 15.9 |
| 1 4 0 | 1.7374 | 52.64 | 2 | 109.6 | 2.5 | 58.2 | 12.0 |
| 3 2 −3 | 1.7364 | 52.67 | 2 | 77.5 | 1.3 | 64.9 | 15.0 |
| 3 0 −5 | 1.7316 | 52.83 | 2 | 96.7 | 1.9 | 61.9 | 13.5 |
| 2 −2 6 | 1.7149 | 53.38 | 2 | 92.6 | 1.7 | 68.9 | 16.5 |
| −1 4 2 | 1.7118 | 53.49 | 2 | 13.0 | 0.0 | 51.1 | 9.0 |
| 4 0 1 | 1.7057 | 53.69 | 2 | 90.0 | 1.6 | 60.0 | 12.4 |
| 2 1 7 | 1.7028 | 53.79 | 2 | 104.2 | 2.2 | 55.6 | 10.6 |
| 1 0 8 | 1.7013 | 53.84 | 2 | 142.2 | 4.0 | 99.7 | 34.0 |
| 1 −4 2 | 1.6999 | 53.89 | 2 | 59.2 | 0.7 | 80.8 | 22.4 |
| −2 2 6 | 1.6966 | 54.01 | 2 | 55.5 | 0.6 | 56.0 | 10.7 |
| −1 2 7 | 1.6964 | 54.01 | 2 | 74.4 | 1.1 | 47.8 | 7.8 |
| 4 0 −1 | 1.6899 | 54.24 | 2 | 85.8 | 1.4 | 49.3 | 8.2 |
| 1 4 −2 | 1.6724 | 54.85 | 2 | 116.9 | 2.6 | 65.8 | 14.4 |
| 1 0 −8 | 1.6703 | 54.93 | 2 | 109.9 | 2.3 | 97.4 | 31.5 |
| 4 −1 1 | 1.6685 | 54.99 | 2 | 109.9 | 2.3 | 51.6 | 8.8 |
| 1 4 3 | 1.6455 | 55.82 | 2 | 108.3 | 2.2 | 59.1 | 11.3 |
| 4 −1 2 | 1.6397 | 56.04 | 2 | 89.5 | 1.5 | 56.3 | 10.2 |
| 4 1 2 | 1.6261 | 56.55 | 2 | 28.1 | 0.1 | 52.0 | 8.6 |
| 2 −3 5 | 1.6226 | 56.68 | 2 | 76.8 | 1.0 | 49.7 | 7.8 |
| 0 4 4 | 1.6213 | 56.73 | 2 | 91.0 | 1.5 | 57.2 | 10.3 |
| 3 1 6 | 1.6162 | 56.93 | 2 | 49.8 | 0.4 | 53.0 | 8.8 |
| −4 1 2 | 1.6161 | 56.93 | 2 | 99.0 | 1.7 | 58.9 | 10.9 |
| 2 −4 1 | 1.6043 | 57.39 | 2 | 122.7 | 2.6 | 63.7 | 12.6 |
| 4 1 −2 | 1.5948 | 57.76 | 2 | 21.9 | 0.1 | 54.9 | 9.3 |
| 0 4 −4 | 1.5882 | 58.03 | 2 | 57.4 | 0.6 | 63.6 | 12.3 |
| 2 4 1 | 1.5791 | 58.39 | 2 | 58.5 | 0.6 | 50.6 | 7.7 |
| 1 4 4 | 1.5759 | 58.52 | 2 | 57.3 | 0.5 | 50.2 | 7.6 |
| −2 4 2 | 1.5755 | 58.54 | 2 | 36.8 | 0.2 | 51.7 | 8.0 |
| 2 −2 7 | 1.5683 | 58.83 | 2 | 120.7 | 2.4 | 55.1 | 9.1 |
| 3 0 7 | 1.5279 | 60.55 | 2 | 59.1 | 0.5 | 55.7 | 8.9 |
| 2 4 3 | 1.5160 | 61.08 | 2 | 66.1 | 0.7 | 51.3 | 7.4 |
| 3 0 −7 | 1.4707 | 63.17 | 2 | 93.7 | 1.2 | 80.8 | 17.5 |
| 2 4 5 | 1.3996 | 66.79 | 2 | 75.3 | 0.7 | 59.5 | 8.8 |
| 3 −4 3 | 1.3725 | 68.28 | 2 | 101.0 | 1.2 | 66.3 | 10.6 |
| −3 4 3 | 1.3692 | 68.47 | 2 | 101.9 | 1.2 | 59.2 | 8.4 |

### Limits

As a test, six supercells were drawn from the harmonic phonons' own distribution of displacements, with zero-point motion. This is the rms force that the harmonic constants miss in them, as a share of the whole, at the first of 100, 300 and 600 K where it passes 40%. A large share need not shift an element's mean frequency much.

| T (K) | All atoms of S39 | Na | Cl | Cu | Te |
| --- | --- | --- | --- | --- | --- |
| 300 | 46% | 57% | 42% | 57% | 28% |

Texture, absorption, anomalous scattering and diffuse scattering are left out. The peaks' angles have no error bar, since the learned potential's relaxed structure is too far from DFT's for their lines to be compared. For these phonons DFT's structure of S39 was relaxed afresh in the learned potential, which changed it by 2.1% in volume and up to 0.64 Å in an atom's place. Only the thermal motion and expansion come from the result, which can differ from the search's structure too. In S39 46% of the rms force at 300 K isn't harmonic, so its values at that temperature and above are rough. No separate long-range electric term is added to the phonons, so the splitting of longitudinal from transverse optical modes is missing at Γ and rough near it.

## Local structure and the atoms' vibrations of polymorph S39

The phonons here are calculated in the learned interatomic potential that was used for the structure search.

Total scattering and X-ray absorption fine structure see distances between atoms, blurred by vibration. Neighbours tend to move together, so the blur is less than their separate motions would give. For two atoms joined by the unit vector d, the mean square relative displacement is σ² = d·U₁·d + d·U₂·d − 2⟨(d·u₁)(d·u₂)⟩, where U is an atom's own mean square displacement and the last term is summed over all the phonons with their phases.

### Polymorph S39

The phonons are the learned potential's, from a supercell of 240 atoms and a mesh of 10×10×6 wave vectors. Distances are those of its static structure, with no thermal expansion.

#### Near contacts

Each row is a set of contacts that symmetry makes equal, in the first shell of its two elements. Two elements are listed if their shortest distance is within 1.25 times the larger of their nearest-neighbour distances. A shell ends at the widest gap in their distances that begins within 1.35 times the shortest. σ² is in Å². The last column is the share of the two atoms' separate motion at 300 K that their moving together removes.

| Pair | Length (Å) | In the primitive cell | σ² at 20 K | σ² at 100 K | σ² at 200 K | σ² at 300 K | σ² at 450 K | σ² at 600 K | Correlation |
| --- | --- | --- | --- | --- | --- | --- | --- | --- | --- |
| Na–Cl | 2.705 | 1 | 0.0062 | 0.0075 | 0.0113 | 0.0158 | 0.0229 | 0.0302 | 72% |
| Na–Cl | 2.736 | 1 | 0.0067 | 0.0084 | 0.0131 | 0.0185 | 0.0269 | 0.0356 | 68% |
| Na–Cl | 2.761 | 1 | 0.0069 | 0.0087 | 0.0136 | 0.0193 | 0.0282 | 0.0372 | 69% |
| Na–Cl | 2.772 | 1 | 0.0077 | 0.0100 | 0.0160 | 0.0229 | 0.0335 | 0.0443 | 71% |
| Na–Cl | 2.772 | 1 | 0.0078 | 0.0102 | 0.0166 | 0.0237 | 0.0347 | 0.0460 | 75% |
| Na–Cl | 2.775 | 1 | 0.0070 | 0.0091 | 0.0144 | 0.0204 | 0.0298 | 0.0394 | 65% |
| Na–Cl | 2.775 | 1 | 0.0076 | 0.0099 | 0.0160 | 0.0228 | 0.0335 | 0.0442 | 65% |
| Na–Cl | 2.782 | 1 | 0.0073 | 0.0096 | 0.0153 | 0.0218 | 0.0319 | 0.0422 | 61% |
| Na–Cl | 2.792 | 1 | 0.0079 | 0.0105 | 0.0172 | 0.0246 | 0.0361 | 0.0478 | 62% |
| Na–Cl | 2.793 | 1 | 0.0075 | 0.0100 | 0.0163 | 0.0232 | 0.0340 | 0.0450 | 59% |
| Na–Cl | 2.806 | 1 | 0.0078 | 0.0105 | 0.0172 | 0.0246 | 0.0362 | 0.0478 | 64% |
| Na–Cl | 2.810 | 1 | 0.0077 | 0.0105 | 0.0172 | 0.0247 | 0.0362 | 0.0479 | 65% |
| Na–Cl | 2.814 | 1 | 0.0079 | 0.0108 | 0.0177 | 0.0254 | 0.0373 | 0.0494 | 57% |
| Na–Cl | 2.816 | 1 | 0.0078 | 0.0105 | 0.0171 | 0.0245 | 0.0360 | 0.0477 | 61% |
| Na–Cl | 2.817 | 1 | 0.0076 | 0.0106 | 0.0173 | 0.0248 | 0.0363 | 0.0481 | 61% |
| Na–Cl | 2.838 | 1 | 0.0084 | 0.0118 | 0.0197 | 0.0283 | 0.0417 | 0.0552 | 58% |
| Na–Cl | 2.841 | 1 | 0.0085 | 0.0125 | 0.0212 | 0.0306 | 0.0451 | 0.0597 | 58% |
| Na–Cl | 2.841 | 1 | 0.0084 | 0.0123 | 0.0206 | 0.0298 | 0.0438 | 0.0581 | 54% |
| Na–Cl | 2.847 | 1 | 0.0084 | 0.0120 | 0.0201 | 0.0290 | 0.0427 | 0.0565 | 54% |
| Na–Cl | 2.863 | 1 | 0.0087 | 0.0127 | 0.0215 | 0.0311 | 0.0459 | 0.0608 | 54% |
| Na–Cl | 2.888 | 1 | 0.0096 | 0.0154 | 0.0270 | 0.0393 | 0.0581 | 0.0771 | 54% |
| Na–Cl | 2.960 | 1 | 0.0103 | 0.0171 | 0.0302 | 0.0442 | 0.0655 | 0.0869 | 39% |
| Na–Cl | 2.983 | 1 | 0.0107 | 0.0196 | 0.0352 | 0.0517 | 0.0767 | 0.1019 | 35% |
| Na–Cl | 3.260 | 1 | 0.0151 | 0.0374 | 0.0708 | 0.1050 | 0.1567 | 0.2085 | −3% |
| Na–Cl | 3.398 | 1 | 0.0176 | 0.0444 | 0.0847 | 0.1258 | 0.1879 | 0.2502 | −9% |
| Na–Cu | 3.346 | 1 | 0.0084 | 0.0152 | 0.0272 | 0.0398 | 0.0590 | 0.0784 | 47% |
| Na–Cu | 3.391 | 1 | 0.0082 | 0.0148 | 0.0263 | 0.0385 | 0.0572 | 0.0759 | 41% |
| Na–Cu | 3.518 | 1 | 0.0103 | 0.0209 | 0.0384 | 0.0566 | 0.0843 | 0.1121 | 39% |
| Na–Cu | 3.606 | 1 | 0.0083 | 0.0142 | 0.0251 | 0.0366 | 0.0543 | 0.0721 | 47% |
| Cu–Cl | 2.173 | 1 | 0.0024 | 0.0026 | 0.0034 | 0.0044 | 0.0061 | 0.0079 | 92% |
| Cu–Cl | 2.195 | 1 | 0.0027 | 0.0032 | 0.0044 | 0.0059 | 0.0084 | 0.0110 | 91% |
| Cu–Cl | 2.248 | 1 | 0.0032 | 0.0037 | 0.0053 | 0.0073 | 0.0105 | 0.0137 | 92% |
| Cu–Cl | 2.257 | 1 | 0.0032 | 0.0039 | 0.0057 | 0.0078 | 0.0113 | 0.0148 | 92% |
| Cu–Cl | 2.257 | 1 | 0.0033 | 0.0040 | 0.0059 | 0.0081 | 0.0117 | 0.0154 | 88% |
| Cu–Cl | 2.279 | 1 | 0.0034 | 0.0043 | 0.0064 | 0.0088 | 0.0128 | 0.0168 | 90% |
| Cu–Cl | 2.294 | 1 | 0.0037 | 0.0051 | 0.0080 | 0.0113 | 0.0164 | 0.0217 | 89% |
| Cu–Cl | 2.296 | 1 | 0.0036 | 0.0045 | 0.0067 | 0.0094 | 0.0136 | 0.0179 | 88% |
| Cu–Cl | 2.298 | 1 | 0.0035 | 0.0042 | 0.0062 | 0.0085 | 0.0123 | 0.0162 | 84% |
| Cu–Cl | 2.309 | 1 | 0.0037 | 0.0047 | 0.0072 | 0.0101 | 0.0147 | 0.0194 | 84% |
| Cu–Cl | 2.316 | 1 | 0.0039 | 0.0054 | 0.0086 | 0.0122 | 0.0178 | 0.0235 | 84% |
| Cu–Cl | 2.317 | 1 | 0.0038 | 0.0048 | 0.0073 | 0.0103 | 0.0150 | 0.0197 | 87% |
| Cu–Cl | 2.320 | 1 | 0.0037 | 0.0048 | 0.0074 | 0.0103 | 0.0150 | 0.0198 | 83% |
| Cu–Cl | 2.321 | 1 | 0.0042 | 0.0061 | 0.0100 | 0.0143 | 0.0210 | 0.0278 | 84% |
| Cu–Cl | 2.323 | 1 | 0.0034 | 0.0040 | 0.0059 | 0.0081 | 0.0117 | 0.0154 | 84% |
| Cu–Cl | 2.338 | 1 | 0.0041 | 0.0057 | 0.0091 | 0.0130 | 0.0190 | 0.0251 | 83% |
| Cu–Cl | 2.342 | 1 | 0.0042 | 0.0058 | 0.0094 | 0.0133 | 0.0195 | 0.0258 | 85% |
| Cu–Cl | 2.356 | 1 | 0.0039 | 0.0048 | 0.0073 | 0.0103 | 0.0149 | 0.0197 | 80% |
| Cu–Cl | 2.371 | 1 | 0.0049 | 0.0078 | 0.0132 | 0.0191 | 0.0282 | 0.0374 | 80% |
| Cu–Cl | 2.380 | 1 | 0.0042 | 0.0053 | 0.0084 | 0.0118 | 0.0173 | 0.0228 | 79% |
| Cu–Cl | 2.384 | 1 | 0.0040 | 0.0052 | 0.0083 | 0.0117 | 0.0170 | 0.0225 | 79% |
| Cu–Cl | 2.384 | 1 | 0.0042 | 0.0053 | 0.0083 | 0.0118 | 0.0172 | 0.0227 | 81% |
| Cu–Cl | 2.401 | 1 | 0.0046 | 0.0066 | 0.0109 | 0.0156 | 0.0229 | 0.0303 | 77% |
| Cu–Cl | 2.403 | 1 | 0.0058 | 0.0107 | 0.0190 | 0.0278 | 0.0412 | 0.0547 | 63% |
| Cu–Cl | 2.432 | 1 | 0.0049 | 0.0070 | 0.0117 | 0.0168 | 0.0247 | 0.0328 | 68% |
| Cu–Cl | 2.545 | 1 | 0.0075 | 0.0161 | 0.0298 | 0.0439 | 0.0654 | 0.0870 | 48% |
| Cu–Cl | 2.656 | 1 | 0.0098 | 0.0247 | 0.0469 | 0.0696 | 0.1039 | 0.1384 | 25% |
| Cu–Cl | 2.712 | 1 | 0.0120 | 0.0357 | 0.0690 | 0.1028 | 0.1537 | 0.2047 | 15% |
| Te–Cl | 2.468 | 1 | 0.0025 | 0.0032 | 0.0047 | 0.0064 | 0.0093 | 0.0122 | 88% |
| Te–Cl | 2.490 | 1 | 0.0024 | 0.0028 | 0.0038 | 0.0052 | 0.0073 | 0.0096 | 89% |
| Te–Cl | 2.520 | 1 | 0.0027 | 0.0033 | 0.0049 | 0.0069 | 0.0099 | 0.0130 | 86% |
| Te–Cl | 2.561 | 1 | 0.0028 | 0.0035 | 0.0053 | 0.0073 | 0.0106 | 0.0140 | 85% |
| Te–Cl | 2.607 | 1 | 0.0030 | 0.0039 | 0.0060 | 0.0084 | 0.0123 | 0.0162 | 83% |
| Te–Cl | 2.710 | 1 | 0.0036 | 0.0047 | 0.0076 | 0.0108 | 0.0157 | 0.0208 | 78% |
| Te–Cl | 2.714 | 1 | 0.0037 | 0.0052 | 0.0084 | 0.0120 | 0.0176 | 0.0233 | 76% |
| Te–Cl | 2.733 | 1 | 0.0039 | 0.0059 | 0.0098 | 0.0142 | 0.0209 | 0.0276 | 75% |
| Cu–Cu | 2.648 | 1 | 0.0050 | 0.0086 | 0.0153 | 0.0225 | 0.0334 | 0.0444 | 71% |
| Cu–Cu | 2.691 | 1 | 0.0062 | 0.0130 | 0.0242 | 0.0358 | 0.0534 | 0.0710 | 52% |
| Cu–Cu | 2.892 | 1 | 0.0091 | 0.0250 | 0.0482 | 0.0718 | 0.1074 | 0.1430 | 33% |
| Cu–Cu | 2.970 | 1 | 0.0093 | 0.0258 | 0.0497 | 0.0741 | 0.1108 | 0.1475 | 22% |
| Cu–Te | 2.492 | 1 | 0.0024 | 0.0029 | 0.0046 | 0.0065 | 0.0095 | 0.0126 | 82% |
| Cu–Te | 2.503 | 1 | 0.0024 | 0.0030 | 0.0048 | 0.0068 | 0.0100 | 0.0132 | 82% |

Where a shell is narrow, a measurement sees its thermal σ² and the static variance of its lengths added together. By kind, and split at any gap of over 0.2 Å, these are:

| Pair | Contacts in the primitive cell | Mean length (Å) | Static variance (Å²) | Thermal σ² at 20 K (Å²) | At 300 K | Range of lengths (Å) | Range of σ² at 300 K |
| --- | --- | --- | --- | --- | --- | --- | --- |
| Na–Cl from 2.71 Å | 23 | 2.817 | 0.0039 | 0.0080 | 0.0270 | 2.705 to 2.983 | 0.0158 to 0.0517 |
| Na–Cl from 3.26 Å | 2 | 3.329 | 0.0048 | 0.0164 | 0.1154 | 3.260 to 3.398 | 0.1050 to 0.1258 |
| Na–Cu | 4 | 3.465 | 0.0106 | 0.0088 | 0.0429 | 3.346 to 3.606 | 0.0366 to 0.0566 |
| Cu–Cl | 28 | 2.354 | 0.0136 | 0.0045 | 0.0180 | 2.173 to 2.712 | 0.0044 to 0.1028 |
| Te–Cl | 8 | 2.600 | 0.0100 | 0.0031 | 0.0089 | 2.468 to 2.733 | 0.0052 to 0.0142 |
| Cu–Cu from 2.65 Å | 2 | 2.670 | 0.0005 | 0.0056 | 0.0291 | 2.648 to 2.691 | 0.0225 to 0.0358 |
| Cu–Cu from 2.89 Å | 2 | 2.931 | 0.0015 | 0.0092 | 0.0729 | 2.892 to 2.970 | 0.0718 to 0.0741 |
| Cu–Te | 2 | 2.498 | 0.0000 | 0.0024 | 0.0067 | 2.492 to 2.503 | 0.0065 to 0.0068 |

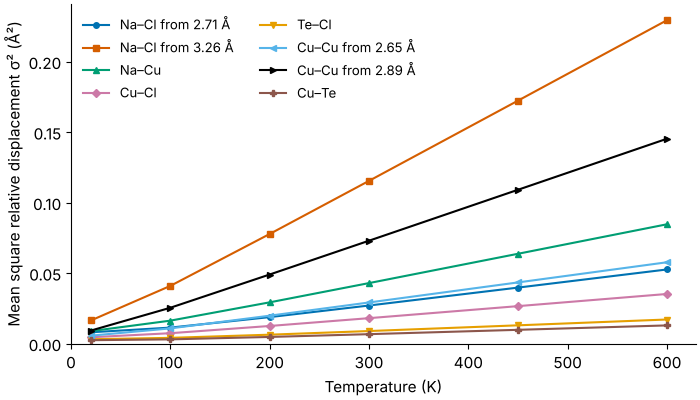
The mean σ² of each kind of near contact in S39. A stiff bond has a small value that rises slowly.

#### Pair distribution

Every pair within 13.5 Å adds a Gaussian of variance σ² at its distance. With ρᵢⱼ(r) the pairs of two elements per Å and per atom, each counted from both of its atoms, ρ the atoms per Å³ and w an element's weight, G(r) = Σ wᵢ·wⱼ·ρᵢⱼ(r)/(⟨w⟩²·r) − 4πr·ρ. Here ρ = 1/22.846. For X-rays w is taken as the atomic number, and for neutrons it is the natural element's scattering length in pymatgen's table. At 300 K, in 1/Å²:

| r (Å) | X-rays | neutrons |
| --- | --- | --- |
| 1.20 | −0.66 | −0.66 |
| 1.30 | −0.72 | −0.72 |
| 1.40 | −0.77 | −0.77 |
| 1.50 | −0.83 | −0.82 |
| 1.60 | −0.88 | −0.88 |
| 1.70 | −0.93 | −0.93 |
| 1.80 | −0.99 | −0.99 |
| 1.90 | −1.04 | −1.04 |
| 2.00 | −1.04 | −1.04 |
| 2.10 | −0.60 | −0.55 |
| 2.20 | 0.60 | 0.77 |
| 2.30 | 1.38 | 1.54 |
| 2.40 | 1.55 | 1.11 |
| 2.50 | 1.68 | 0.46 |
| 2.60 | 0.77 | −0.05 |
| 2.70 | 0.16 | −0.21 |
| 2.80 | −0.24 | −0.38 |
| 2.90 | −0.72 | −0.73 |
| 3.00 | −1.06 | −1.06 |
| 3.10 | −1.21 | −1.24 |
| 3.20 | −1.19 | −1.22 |
| 3.30 | −0.98 | −0.90 |
| 3.40 | −0.55 | −0.22 |
| 3.50 | 0.06 | 0.73 |
| 3.60 | 0.63 | 1.54 |
| 3.70 | 0.94 | 1.85 |
| 3.80 | 1.00 | 1.65 |
| 3.90 | 0.98 | 1.26 |
| 4.00 | 0.96 | 0.93 |
| 4.10 | 0.81 | 0.65 |
| 4.20 | 0.50 | 0.37 |
| 4.30 | 0.18 | 0.11 |
| 4.40 | −0.10 | −0.17 |
| 4.50 | −0.30 | −0.38 |
| 4.60 | −0.42 | −0.50 |
| 4.70 | −0.49 | −0.58 |
| 4.80 | −0.52 | −0.64 |
| 4.90 | −0.52 | −0.67 |
| 5.00 | −0.51 | −0.65 |
| 5.10 | −0.45 | −0.48 |
| 5.20 | −0.41 | −0.32 |
| 5.30 | −0.43 | −0.32 |
| 5.40 | −0.41 | −0.26 |
| 5.50 | −0.36 | −0.13 |
| 5.60 | −0.31 | −0.04 |
| 5.70 | −0.24 | 0.00 |
| 5.80 | −0.12 | 0.05 |
| 5.90 | 0.04 | 0.09 |
| 6.00 | 0.14 | 0.08 |
| 6.10 | 0.11 | 0.01 |
| 6.20 | −0.02 | −0.08 |
| 6.30 | −0.13 | −0.12 |
| 6.40 | −0.15 | −0.08 |
| 6.50 | −0.06 | 0.01 |
| 6.60 | 0.09 | 0.11 |
| 6.70 | 0.24 | 0.18 |
| 6.80 | 0.31 | 0.19 |
| 6.90 | 0.26 | 0.14 |
| 7.00 | 0.19 | 0.09 |
| 7.10 | 0.20 | 0.10 |
| 7.20 | 0.32 | 0.18 |
| 7.30 | 0.43 | 0.27 |
| 7.40 | 0.45 | 0.31 |
| 7.50 | 0.40 | 0.29 |
| 7.60 | 0.35 | 0.24 |
| 7.70 | 0.29 | 0.16 |
| 7.80 | 0.19 | 0.07 |
| 7.90 | 0.07 | −0.02 |
| 8.00 | −0.03 | −0.08 |

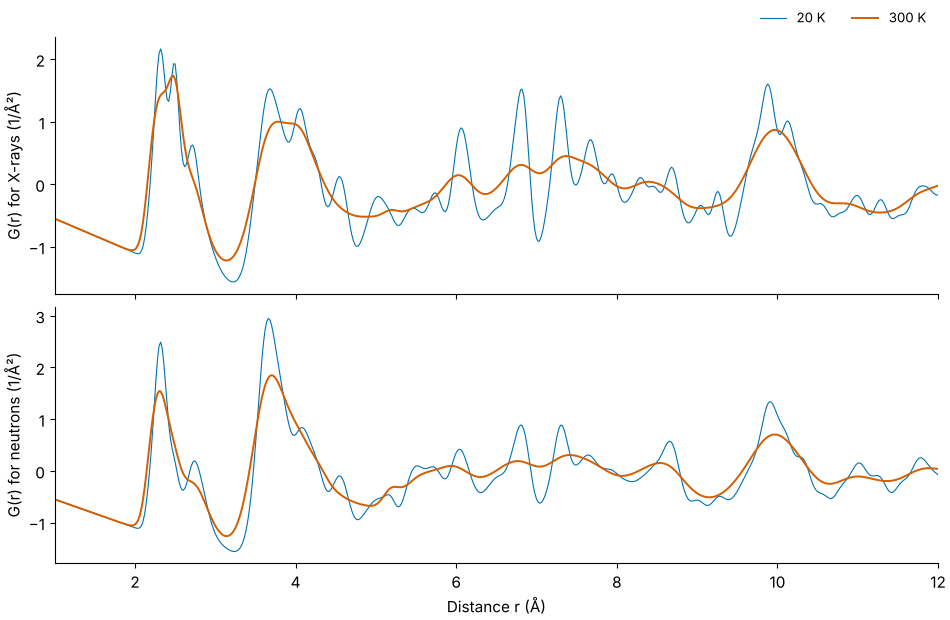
The reduced pair distribution function of S39 at 20 and 300 K, weighted for X-rays and for neutrons. The peaks' widths come from harmonic vibration alone, with no instrument's blur.

#### Kinetic energies and isotopes

An atom's kinetic energy K is half of its share of every mode's energy, and its mean force constant is its mass times its mean square angular frequency. K exceeds the classical 3kT/2 by an amount that, when hot, goes as the force constant over the mass, so among one element's sites the stiffest draws the heavy isotopes most. Modes too soft to count elsewhere are given their classical energy here. For a nominal isotope one unit heavier than the element's mean mass m, whether or not it has one, ln β = (K/kT − 3/2)/(m + 1), to first order in the mass. For the first site below at 300 K that is (40.517/25.852 − 1.5)/(22.99 + 1) = 2.80×10⁻³. Between two phases at equilibrium the difference of their 1000 ln β is the vibrational part of the fractionation, per thousand. In the heaviest elements the nucleus's size matters more.

| Element | Atoms | Nearest neighbour (Å) | K at 20 K (meV) | K at 300 K | K at 600 K | Force constant (N/m) | 1000 ln β at 300 K | At 600 K |
| --- | --- | --- | --- | --- | --- | --- | --- | --- |
| Na | 1 | 2.705 | 13.538 | 40.517 | 78.434 | 32 | 2.80 | 0.71 |
| Na | 1 | 2.736 | 13.862 | 40.591 | 78.471 | 33 | 2.92 | 0.74 |
| Na | 1 | 2.772 | 12.694 | 40.311 | 78.329 | 28 | 2.47 | 0.62 |
| Na | 1 | 2.772 | 11.625 | 40.080 | 78.212 | 24 | 2.10 | 0.53 |
| Cl | 1 | 2.320 | 15.477 | 41.171 | 78.769 | 68 | 2.54 | 0.64 |
| Cl | 1 | 2.173 | 16.338 | 41.580 | 78.985 | 81 | 2.97 | 0.76 |
| Cl | 1 | 2.309 | 14.691 | 40.986 | 78.675 | 63 | 2.34 | 0.59 |
| Cl | 1 | 2.316 | 15.062 | 41.013 | 78.688 | 64 | 2.37 | 0.60 |
| Cl | 1 | 2.248 | 14.824 | 41.014 | 78.689 | 64 | 2.37 | 0.60 |
| Cl | 1 | 2.321 | 14.675 | 40.900 | 78.630 | 61 | 2.25 | 0.57 |
| Cl | 1 | 2.490 | 14.097 | 40.939 | 78.654 | 62 | 2.29 | 0.58 |
| Cl | 1 | 2.468 | 14.055 | 40.970 | 78.671 | 63 | 2.33 | 0.59 |
| Cl | 1 | 2.279 | 17.071 | 41.628 | 79.002 | 82 | 3.02 | 0.77 |
| Cl | 1 | 2.195 | 16.819 | 41.737 | 79.064 | 85 | 3.14 | 0.80 |
| Cl | 1 | 2.257 | 16.523 | 41.476 | 78.925 | 77 | 2.86 | 0.73 |
| Cl | 1 | 2.296 | 16.026 | 41.247 | 78.806 | 71 | 2.62 | 0.66 |
| Cl | 1 | 2.338 | 15.288 | 41.191 | 78.780 | 69 | 2.56 | 0.65 |
| Cl | 1 | 2.257 | 14.832 | 40.996 | 78.680 | 63 | 2.35 | 0.60 |
| Cl | 1 | 2.403 | 15.020 | 41.087 | 78.727 | 66 | 2.45 | 0.62 |
| Cl | 1 | 2.317 | 15.044 | 41.047 | 78.706 | 65 | 2.41 | 0.61 |
| Cu | 1 | 2.309 | 8.410 | 39.637 | 77.990 | 44 | 0.51 | 0.13 |
| Cu | 1 | 2.356 | 10.141 | 39.857 | 78.100 | 55 | 0.65 | 0.16 |
| Cu | 1 | 2.173 | 10.254 | 40.427 | 78.403 | 86 | 0.99 | 0.25 |
| Cu | 1 | 2.323 | 10.775 | 40.021 | 78.183 | 63 | 0.74 | 0.19 |
| Cu | 1 | 2.298 | 9.132 | 39.770 | 78.057 | 51 | 0.59 | 0.15 |
| Cu | 1 | 2.257 | 8.497 | 39.797 | 78.073 | 52 | 0.61 | 0.15 |
| Cu | 1 | 2.296 | 8.820 | 39.764 | 78.054 | 50 | 0.59 | 0.15 |
| Cu | 1 | 2.248 | 8.969 | 39.920 | 78.136 | 59 | 0.68 | 0.17 |
| Te | 1 | 2.490 | 11.148 | 40.208 | 78.280 | 147 | 0.43 | 0.11 |
| Te | 1 | 2.468 | 11.087 | 40.186 | 78.268 | 145 | 0.42 | 0.11 |

### Limits

As a test, six supercells were drawn from the harmonic phonons' own distribution of displacements, with zero-point motion. This is the rms force that the harmonic constants miss in them, as a share of the whole, at the first of 100, 300 and 600 K where it passes 40%. A large share need not shift an element's mean frequency much.

| T (K) | All atoms of S39 | Na | Cl | Cu | Te |
| --- | --- | --- | --- | --- | --- |
| 300 | 46% | 57% | 42% | 57% | 28% |

The motion is harmonic, so the peaks are symmetric. These values have no error bar of their own. For these phonons DFT's structure of S39 was relaxed afresh in the learned potential, which changed it by 2.1% in volume and up to 0.64 Å in an atom's place. The phonons are those of the result, which can differ from the search's structure too. In S39 46% of the rms force at 300 K isn't harmonic, so its values at that temperature and above are rough. No separate long-range electric term is added to the phonons, so the splitting of longitudinal from transverse optical modes is missing at Γ and rough near it. The Na–Cu shell has no clear end, as the next distance after 3.606 Å is 3.780 Å.
